# Simulated properties of La2Cr5O18, polymorph S4

The nominal charges in La2Cr5O18 are La +3, Cr +6 and O -2. A structure search gave the polymorphs and their orderings their names. “The learned potential” is the interatomic potential of that search. Our DFT code, like VASP, is a plane-wave DFT code. These logs supplement a report on the compound, whose other calculations supply the inputs that aren't derived here.

S4, an ordered state, as relaxed in r²SCAN+rVV10 with no U, in fractional coordinates:
P1; a 8.925, b 8.977, c 10.404, α 72.5, β 73.4, γ 87.5
La 0.299 0.696 0.008
La 0.691 0.313 0.985
La 0.307 0.692 0.477
La 0.699 0.299 0.515
Cr 0.035 0.299 0.162
Cr 0.963 0.706 0.819
Cr 0.294 0.048 0.142
Cr 0.700 0.957 0.856
Cr 0.556 0.561 0.741
Cr 0.053 0.283 0.661
Cr 0.943 0.712 0.325
Cr 0.312 0.023 0.651
Cr 0.693 0.973 0.340
Cr 0.449 0.449 0.291
O 0.426 0.183 0.040
O 0.557 0.839 0.431
O 0.399 0.588 0.686
O 0.244 0.952 0.051
O 0.931 0.264 0.070
O 0.815 0.575 0.430
O 0.750 0.053 0.948
O 0.674 0.707 0.664
O 0.360 0.930 0.261
O 0.042 0.659 0.193
O 0.924 0.348 0.293
O 0.636 0.100 0.220
O 0.646 0.398 0.723
O 0.128 0.129 0.226
O 0.169 0.434 0.064
O 0.079 0.735 0.904
O 0.852 0.882 0.258
O 0.506 0.533 0.916
O 0.453 0.148 0.554
O 0.568 0.825 0.958
O 0.493 0.467 0.434
O 0.259 0.935 0.556
O 0.944 0.234 0.579
O 0.835 0.568 0.919
O 0.745 0.057 0.439
O 0.612 0.435 0.175
O 0.368 0.898 0.773
O 0.062 0.662 0.681
O 0.945 0.335 0.791
O 0.635 0.077 0.738
O 0.356 0.613 0.238
O 0.156 0.122 0.728
O 0.171 0.427 0.555
O 0.061 0.750 0.404
O 0.867 0.878 0.770
O 0.338 0.301 0.326
La has 8 or 9 O at 2.45–2.74 Å; Cr has 4 O at 1.58–1.75 Å.
By those neighbours, the La polyhedra share corners with one another and form chains; the Cr polyhedra share corners with one another and form isolated groups. All the bonds between cations and anions together form a three-dimensional network.

A calculation below may use another cell or other axes, or relax the structure again.

## Charges and bonding of La2Cr5O18 in polymorph S4

It is one ordered structure, in space group P1.

Bader's analysis divides space at the surfaces across which the electron density has no gradient, so that each nucleus has a basin. The basins were found in the density of all electrons, rebuilt from the projector-augmented waves, with the weights of Yu and Trinkle in critic2. The smooth valence density was then added up in them, since a grid can't resolve the cusps at the nuclei.

The cell has 50 atoms, and these vectors in Å, which fix the axes x, y and z and all fractional coordinates: a₁ = (8.9765, -0.0160, -0.0236); a₂ = (0.4086, 8.9161, -0.0147); a₃ = (3.1666, 2.8375, 9.4959). The density is that of r²SCAN+rVV10 in VASP at 600 eV, on a 2×2×2 mesh of k-points, and is tabulated on a grid of 144×128×150 points.

```
       N       E                     dE             d eps       ncg     rms          rms(c)
DAV:   1     0.135030229375E+05    0.13503E+05   -0.13191E+05  6952   0.460E+03
DAV:   2     0.575947047921E+04   -0.77436E+04   -0.69024E+04  5576   0.192E+03
DAV:   3     0.166371648488E+04   -0.40958E+04   -0.37416E+04  7080   0.108E+03
DAV:   4     0.927780183277E+02   -0.15709E+04   -0.14375E+04  7784   0.707E+02
DAV:   5    -0.520117370031E+03   -0.61290E+03   -0.53702E+03  7872   0.460E+02
DAV:   6    -0.810470356820E+03   -0.29035E+03   -0.26429E+03  7720   0.316E+02    0.118E+02
DAV:   7    -0.704701204123E+03    0.10577E+03   -0.10431E+03  7912   0.232E+02    0.105E+02
DAV:   8    -0.639124191789E+03    0.65577E+02   -0.25857E+02  7840   0.153E+02    0.864E+01
DAV:   9    -0.687427451529E+03   -0.48303E+02   -0.12158E+03  7408   0.284E+02    0.110E+02
DAV:  10    -0.639273524507E+03    0.48154E+02   -0.40198E+02  7936   0.239E+02    0.872E+01
DAV:  11    -0.768960150366E+03   -0.12969E+03   -0.12830E+02  6720   0.145E+02    0.138E+02
DAV:  12    -0.649530919661E+03    0.11943E+03   -0.80699E+01  6280   0.172E+02    0.912E+01
DAV:  13    -0.602643469644E+03    0.46887E+02   -0.21031E+02  6624   0.303E+02    0.317E+01
DAV:  14    -0.651780216645E+03   -0.49137E+02   -0.42427E+02  7928   0.165E+02    0.474E+01
DAV:  15    -0.636979836135E+03    0.14800E+02   -0.75089E+01  6976   0.823E+01    0.411E+01
DAV:  16    -0.635379531226E+03    0.16003E+01   -0.24871E+01  7936   0.255E+01    0.421E+01
DAV:  17    -0.635693131187E+03   -0.31360E+00   -0.60684E+00  7936   0.219E+01    0.440E+01
DAV:  18    -0.615857585569E+03    0.19836E+02   -0.88775E+00  6800   0.393E+01    0.327E+01
DAV:  19    -0.618499576267E+03   -0.26420E+01   -0.56343E+00  7880   0.208E+01    0.322E+01
DAV:  20    -0.618255792269E+03    0.24378E+00   -0.12459E+00  7792   0.830E+00    0.316E+01
DAV:  21    -0.621268562361E+03   -0.30128E+01   -0.35127E-01  7320   0.923E+00    0.330E+01
DAV:  22    -0.619819860366E+03    0.14487E+01   -0.29609E+00  7872   0.131E+01    0.333E+01
DAV:  23    -0.630438291384E+03   -0.10618E+02   -0.88342E+00  7936   0.222E+01    0.403E+01
DAV:  24    -0.627242328353E+03    0.31960E+01   -0.15463E+00  7344   0.151E+01    0.389E+01
DAV:  25    -0.622224254484E+03    0.50181E+01   -0.15762E+00  7912   0.841E+00    0.354E+01
DAV:  26    -0.610986534575E+03    0.11238E+02   -0.13141E+01  7936   0.269E+01    0.247E+01
DAV:  27    -0.613716578033E+03   -0.27300E+01   -0.25129E+00  7512   0.179E+01    0.267E+01
DAV:  28    -0.609256583887E+03    0.44600E+01   -0.30774E+00  7920   0.188E+01    0.246E+01
DAV:  29    -0.608378063611E+03    0.87852E+00   -0.19476E+00  7888   0.129E+01    0.248E+01
DAV:  30    -0.609111973586E+03   -0.73391E+00   -0.18069E+00  7928   0.853E+00    0.255E+01
DAV:  31    -0.608520476262E+03    0.59150E+00   -0.58128E-01  7520   0.704E+00    0.249E+01
DAV:  32    -0.608243998516E+03    0.27648E+00   -0.26721E-01  7936   0.351E+00    0.242E+01
DAV:  33    -0.607242122247E+03    0.10019E+01   -0.29376E-01  7936   0.528E+00    0.230E+01
DAV:  34    -0.605414344638E+03    0.18278E+01   -0.12166E+00  7792   0.744E+00    0.186E+01
DAV:  35    -0.605196945850E+03    0.21740E+00   -0.57981E-01  7912   0.641E+00    0.164E+01
DAV:  36    -0.604117060959E+03    0.10799E+01   -0.11358E+00  7936   0.722E+00    0.128E+01
DAV:  37    -0.604406442898E+03   -0.28938E+00   -0.42858E-01  7680   0.696E+00    0.133E+01
DAV:  38    -0.604358699961E+03    0.47743E-01   -0.20322E-01  7936   0.290E+00    0.131E+01
DAV:  39    -0.603549186601E+03    0.80951E+00   -0.26856E-01  7488   0.627E+00    0.109E+01
DAV:  40    -0.603638013915E+03   -0.88827E-01   -0.19061E-01  7880   0.399E+00    0.110E+01
DAV:  41    -0.603298498780E+03    0.33952E+00   -0.14721E-01  6912   0.471E+00    0.964E+00
DAV:  42    -0.602449949588E+03    0.84855E+00   -0.47538E-01  6704   0.109E+01    0.626E+00
DAV:  43    -0.602498023571E+03   -0.48074E-01   -0.11984E+00  7936   0.630E+00    0.536E+00
DAV:  44    -0.602443743331E+03    0.54280E-01   -0.39147E-01  7712   0.613E+00    0.405E+00
DAV:  45    -0.602450258905E+03   -0.65156E-02   -0.25481E-01  7936   0.476E+00    0.369E+00
DAV:  46    -0.602475473091E+03   -0.25214E-01   -0.20066E-01  7936   0.405E+00    0.371E+00
DAV:  47    -0.602464742073E+03    0.10731E-01   -0.70247E-02  7472   0.364E+00    0.354E+00
DAV:  48    -0.602461380430E+03    0.33616E-02   -0.28967E-02  7728   0.137E+00    0.273E+00
DAV:  49    -0.602457815560E+03    0.35649E-02   -0.19031E-02  7880   0.150E+00    0.191E+00
DAV:  50    -0.602456787488E+03    0.10281E-02   -0.26392E-02  7936   0.164E+00    0.128E+00
DAV:  51    -0.602452490390E+03    0.42971E-02   -0.12371E-02  6744   0.249E+00    0.118E+00
DAV:  52    -0.602496336543E+03   -0.43846E-01   -0.64395E-02  6304   0.416E+00    0.260E+00
DAV:  53    -0.602498547991E+03   -0.22114E-02   -0.81471E-02  7888   0.221E+00    0.284E+00
DAV:  54    -0.602502352219E+03   -0.38042E-02   -0.18692E-02  7768   0.113E+00    0.288E+00
DAV:  55    -0.602507235910E+03   -0.48837E-02   -0.87254E-03  7776   0.777E-01    0.288E+00
DAV:  56    -0.602501101727E+03    0.61342E-02   -0.33269E-03  7584   0.586E-01    0.275E+00
DAV:  57    -0.602446494213E+03    0.54608E-01   -0.52454E-02  6160   0.462E+00    0.718E-01
DAV:  58    -0.602451968927E+03   -0.54747E-02   -0.56517E-02  7904   0.211E+00    0.489E-01
DAV:  59    -0.602453135627E+03   -0.11667E-02   -0.10892E-02  7488   0.153E+00    0.556E-01
DAV:  60    -0.602463584602E+03   -0.10449E-01   -0.99462E-03  6928   0.127E+00    0.113E+00
DAV:  61    -0.602459815788E+03    0.37688E-02   -0.73632E-03  7736   0.971E-01    0.973E-01
DAV:  62    -0.602453991573E+03    0.58242E-02   -0.15171E-03  6504   0.666E-01    0.584E-01
DAV:  63    -0.602454283132E+03   -0.29156E-03   -0.20615E-03  7560   0.482E-01    0.563E-01
DAV:  64    -0.602455508546E+03   -0.12254E-02   -0.76756E-04  5848   0.353E-01    0.666E-01
DAV:  65    -0.602453914044E+03    0.15945E-02   -0.19214E-03  7344   0.364E-01    0.552E-01
DAV:  66    -0.602452815784E+03    0.10983E-02   -0.12516E-03  6704   0.382E-01    0.459E-01
DAV:  67    -0.602451533704E+03    0.12821E-02   -0.73247E-04  5968   0.483E-01    0.265E-01
DAV:  68    -0.602451275322E+03    0.25838E-03   -0.14301E-03  7048   0.261E-01    0.175E-01
DAV:  69    -0.602451300433E+03   -0.25111E-04   -0.84971E-04  6248   0.261E-01    0.159E-01
DAV:  70    -0.602451180188E+03    0.12025E-03   -0.79067E-04  6520   0.231E-01    0.106E-01
DAV:  71    -0.602451171661E+03    0.85265E-05   -0.31350E-04  5808   0.203E-01    0.931E-02
DAV:  72    -0.602451074454E+03    0.97207E-04   -0.13665E-04  4032   0.226E-01    0.467E-02
DAV:  73    -0.602451101960E+03   -0.27506E-04   -0.20269E-04  4960   0.142E-01    0.388E-02
DAV:  74    -0.602451094510E+03    0.74507E-05   -0.48224E-05  3496   0.103E-01
   1 F= -.60245109E+03 E0= -.60245109E+03  d E =-.811090E-60
```

This is critic2's table, with the atoms in order of atomic number. Volumes are in bohr³, each of 0.14818 Å³. The last column has the valence electrons in each basin, and the columns cp, ncp and mult, which label the sites, aren't used. Nor are Pop and Lap, the sums of the whole density and its Laplacian, which the cusps spoil.

```
* Integrated atomic properties
# Integrable properties 1 to 4
# Id   cp   ncp   Name  Z   mult     Volume            Pop             Lap          electrons
  1    1    1      O    8   --   1.22220736E+02  8.81495090E+00  2.57501164E-01  6.84367683E+00
  2    2    2      O    8   --   1.06337040E+02  8.82617219E+00  4.93693745E-03  6.82958447E+00
  3    3    3      O    8   --   1.28489375E+02  8.96522063E+00  8.88764686E-01  6.93263774E+00
  4    4    4      O    8   --   1.27116276E+02  8.84913466E+00  5.27778766E-01  6.85481942E+00
  5    5    5      O    8   --   1.18918301E+02  8.81183553E+00 -8.38721828E-01  6.82263235E+00
  6    6    6      O    8   --   1.15187559E+02  8.80985574E+00  9.46823049E-02  6.84270492E+00
  7    7    7      O    8   --   1.25731209E+02  8.86685524E+00  1.07036297E+00  6.84917723E+00
  8    8    8      O    8   --   1.17569214E+02  8.68631567E+00  4.06762420E-01  6.68831888E+00
  9    9    9      O    8   --   1.05846745E+02  8.92191658E+00 -8.29611198E-02  6.79836095E+00
  10   10   10     O    8   --   1.11503559E+02  8.80009808E+00  1.89186001E-01  6.80136396E+00
  11   11   11     O    8   --   1.10997169E+02  8.85936873E+00 -6.29411343E-01  6.81971469E+00
  12   12   12     O    8   --   1.02903868E+02  8.77737563E+00 -1.99750018E-01  6.80905799E+00
  13   13   13     O    8   --   1.12670795E+02  8.97288100E+00 -3.68007870E-01  7.01122151E+00
  14   14   14     O    8   --   1.15531589E+02  8.88859940E+00  1.22251840E-01  6.91801056E+00
  15   15   15     O    8   --   1.20501380E+02  8.79288619E+00 -5.44928283E-02  6.83811969E+00
  16   16   16     O    8   --   1.18924421E+02  8.84562721E+00 -5.46988300E-01  6.85312275E+00
  17   17   17     O    8   --   1.27786318E+02  8.96883267E+00 -1.07629676E-02  6.93068486E+00
  18   18   18     O    8   --   9.85427819E+01  9.02051382E+00 -2.61701031E+00  7.02571647E+00
  19   19   19     O    8   --   1.03466047E+02  8.84735163E+00  6.15563968E-02  6.82709778E+00
  20   20   20     O    8   --   1.19592140E+02  8.80086427E+00 -1.81378893E-02  6.82281407E+00
  21   21   21     O    8   --   1.07324690E+02  9.06962671E+00 -1.87406693E+00  7.02487491E+00
  22   22   22     O    8   --   1.18264078E+02  8.81874506E+00  2.95763743E-01  6.82189589E+00
  23   23   23     O    8   --   1.20203265E+02  8.84554095E+00 -4.17348637E-01  6.85151694E+00
  24   24   24     O    8   --   1.11109498E+02  8.87265231E+00 -1.47637979E-01  6.82151114E+00
  25   25   25     O    8   --   1.18893523E+02  8.83229636E+00 -1.32231026E+00  6.83693959E+00
  26   26   26     O    8   --   1.21465103E+02  8.88704980E+00  5.47028458E-01  6.90624065E+00
  27   27   27     O    8   --   1.02417487E+02  8.89285062E+00 -2.84959047E-01  6.83118280E+00
  28   28   28     O    8   --   1.08535342E+02  8.80763996E+00 -5.76220518E-02  6.79826526E+00
  29   29   29     O    8   --   1.10253511E+02  8.80059366E+00  3.79318105E-01  6.79213945E+00
  30   30   30     O    8   --   1.06240965E+02  8.82077628E+00 -1.27230650E-01  6.81803988E+00
  31   31   31     O    8   --   1.09534936E+02  8.98878898E+00 -5.96888883E-01  7.01825189E+00
  32   32   32     O    8   --   1.32581462E+02  8.95761171E+00  1.51692051E-01  6.94013556E+00
  33   33   33     O    8   --   1.11131596E+02  8.82931367E+00 -3.99643288E-01  6.83417274E+00
  34   34   34     O    8   --   1.17856487E+02  8.83035196E+00  2.31756585E-01  6.83648192E+00
  35   35   35     O    8   --   1.14619444E+02  8.90749223E+00  3.41384614E-02  6.92682487E+00
  36   36   36     O    8   --   1.22111522E+02  8.68811002E+00 -3.84293692E-01  6.70147762E+00
  37   37   37     Cr   24  --   5.13329493E+01  2.10781212E+01  1.18678298E-01  1.18329822E+01
  38   38   38     Cr   24  --   5.11929264E+01  2.13912389E+01  3.15875785E-02  1.18305963E+01
  39   39   39     Cr   24  --   5.08052230E+01  2.17108292E+01 -4.18463194E-01  1.18344730E+01
  40   40   40     Cr   24  --   5.09834010E+01  2.12811984E+01 -3.96686232E-01  1.18365156E+01
  41   41   41     Cr   24  --   5.03835681E+01  2.30387536E+01  2.94864131E+00  1.18750453E+01
  42   42   42     Cr   24  --   5.19540976E+01  2.30913020E+01  1.35632228E+00  1.18354037E+01
  43   43   43     Cr   24  --   5.17784358E+01  2.10933094E+01 -2.47484611E-01  1.18355926E+01
  44   44   44     Cr   24  --   5.06549671E+01  2.13933080E+01 -3.86594367E-01  1.18342074E+01
  45   45   45     Cr   24  --   5.05688412E+01  2.24008573E+01 -3.41352989E-01  1.18355933E+01
  46   46   46     Cr   24  --   5.03663214E+01  2.08525599E+01  1.03214621E+00  1.18803622E+01
  47   47   47     La   57  --   1.20680212E+02  5.28548998E+01  1.07891345E+00  8.67300126E+00
  48   48   48     La   57  --   1.18591744E+02  5.31137515E+01  4.91517481E-02  8.67461852E+00
  49   49   49     La   57  --   1.19874025E+02  5.25606680E+01 -1.52394428E-01  8.67418819E+00
  50   50   50     La   57  --   1.24549422E+02  5.27130106E+01  1.04229995E+00  8.66863284E+00
------------------------------------------------------------------------------------------------
  Sum                            5.13609557E+03  7.47549904E+02 -5.78448400E-12  4.00000001E+02
```

critic2 took 9.1 s, reading the grids included, with 16 threads (AMD EPYC).

The basins hold 400.000 of the cell's 400 valence electrons, and fill 761.09 of its 761.09 Å³. An atom's charge is the valence count that the calculation gives it, less the electrons N in its basin. Its radius is that of a sphere of the basin's volume.

| Site | Atoms | Fractional position | Valence | N | Charge (e) | Volume (Å³) | Radius (Å) |
| --- | --- | --- | --- | --- | --- | --- | --- |
| La1 | 1 | 0.304 0.701 0.992 | 11 | 8.673 | +2.327 | 17.88 | 1.62 |
| La2 | 1 | 0.687 0.309 0.015 | 11 | 8.675 | +2.325 | 17.57 | 1.61 |
| La3 | 1 | 0.308 0.693 0.523 | 11 | 8.674 | +2.326 | 17.76 | 1.62 |
| La4 | 1 | 0.701 0.301 0.485 | 11 | 8.669 | +2.331 | 18.46 | 1.64 |
| Cr1 | 1 | 0.701 0.965 0.838 | 14 | 11.833 | +2.167 | 7.61 | 1.22 |
| Cr2 | 1 | 0.294 0.037 0.181 | 14 | 11.831 | +2.169 | 7.59 | 1.22 |
| Cr3 | 1 | 0.952 0.706 0.858 | 14 | 11.835 | +2.165 | 7.53 | 1.22 |
| Cr4 | 1 | 0.043 0.300 0.144 | 14 | 11.836 | +2.164 | 7.55 | 1.22 |
| Cr5 | 1 | 0.439 0.444 0.259 | 14 | 11.875 | +2.125 | 7.47 | 1.21 |
| Cr6 | 1 | 0.717 0.947 0.339 | 14 | 11.835 | +2.165 | 7.70 | 1.22 |
| Cr7 | 1 | 0.288 0.057 0.675 | 14 | 11.836 | +2.164 | 7.67 | 1.22 |
| Cr8 | 1 | 0.977 0.688 0.349 | 14 | 11.834 | +2.166 | 7.51 | 1.21 |
| Cr9 | 1 | 0.027 0.307 0.660 | 14 | 11.836 | +2.164 | 7.49 | 1.21 |
| Cr10 | 1 | 0.551 0.551 0.709 | 14 | 11.880 | +2.120 | 7.46 | 1.21 |
| O1 | 1 | 0.817 0.574 0.960 | 6 | 6.844 | -0.844 | 18.11 | 1.63 |
| O2 | 1 | 0.161 0.443 0.569 | 6 | 6.830 | -0.830 | 15.76 | 1.56 |
| O3 | 1 | 0.412 0.601 0.314 | 6 | 6.933 | -0.933 | 19.04 | 1.66 |
| O4 | 1 | 0.048 0.756 0.949 | 6 | 6.855 | -0.855 | 18.84 | 1.65 |
| O5 | 1 | 0.736 0.069 0.930 | 6 | 6.823 | -0.823 | 17.62 | 1.61 |
| O6 | 1 | 0.425 0.185 0.570 | 6 | 6.843 | -0.843 | 17.07 | 1.60 |
| O7 | 1 | 0.947 0.250 0.052 | 6 | 6.849 | -0.849 | 18.63 | 1.64 |
| O8 | 1 | 0.293 0.326 0.336 | 6 | 6.688 | -0.688 | 17.42 | 1.61 |
| O9 | 1 | 0.070 0.640 0.739 | 6 | 6.798 | -0.798 | 15.68 | 1.55 |
| O10 | 1 | 0.341 0.958 0.807 | 6 | 6.801 | -0.801 | 16.52 | 1.58 |
| O11 | 1 | 0.652 0.076 0.707 | 6 | 6.820 | -0.820 | 16.45 | 1.58 |
| O12 | 1 | 0.900 0.364 0.780 | 6 | 6.809 | -0.809 | 15.25 | 1.54 |
| O13 | 1 | 0.602 0.354 0.277 | 6 | 7.011 | -1.011 | 16.70 | 1.59 |
| O14 | 1 | 0.871 0.872 0.774 | 6 | 6.918 | -0.918 | 17.12 | 1.60 |
| O15 | 1 | 0.566 0.831 0.936 | 6 | 6.838 | -0.838 | 17.86 | 1.62 |
| O16 | 1 | 0.265 0.921 0.096 | 6 | 6.853 | -0.853 | 17.62 | 1.61 |
| O17 | 1 | 0.118 0.148 0.742 | 6 | 6.931 | -0.931 | 18.94 | 1.65 |
| O18 | 1 | 0.467 0.494 0.084 | 6 | 7.026 | -1.026 | 14.60 | 1.52 |
| O19 | 1 | 0.852 0.547 0.446 | 6 | 6.827 | -0.827 | 15.33 | 1.54 |
| O20 | 1 | 0.175 0.432 0.042 | 6 | 6.823 | -0.823 | 17.72 | 1.62 |
| O21 | 1 | 0.533 0.507 0.566 | 6 | 7.025 | -1.025 | 15.90 | 1.56 |
| O22 | 1 | 0.065 0.741 0.444 | 6 | 6.822 | -0.822 | 17.52 | 1.61 |
| O23 | 1 | 0.766 0.056 0.421 | 6 | 6.851 | -0.851 | 17.81 | 1.62 |
| O24 | 1 | 0.432 0.165 0.081 | 6 | 6.822 | -0.822 | 16.46 | 1.58 |
| O25 | 1 | 0.943 0.255 0.561 | 6 | 6.837 | -0.837 | 17.62 | 1.61 |
| O26 | 1 | 0.565 0.388 0.825 | 6 | 6.906 | -0.906 | 18.00 | 1.63 |
| O27 | 1 | 0.102 0.632 0.227 | 6 | 6.831 | -0.831 | 15.18 | 1.54 |
| O28 | 1 | 0.338 0.938 0.319 | 6 | 6.798 | -0.798 | 16.08 | 1.57 |
| O29 | 1 | 0.665 0.055 0.209 | 6 | 6.792 | -0.792 | 16.34 | 1.57 |
| O30 | 1 | 0.923 0.365 0.262 | 6 | 6.818 | -0.818 | 15.74 | 1.55 |
| O31 | 1 | 0.387 0.644 0.762 | 6 | 7.018 | -1.018 | 16.23 | 1.57 |
| O32 | 1 | 0.878 0.844 0.272 | 6 | 6.940 | -0.940 | 19.65 | 1.67 |
| O33 | 1 | 0.573 0.829 0.445 | 6 | 6.834 | -0.834 | 16.47 | 1.58 |
| O34 | 1 | 0.250 0.939 0.596 | 6 | 6.837 | -0.837 | 17.46 | 1.61 |
| O35 | 1 | 0.122 0.133 0.230 | 6 | 6.927 | -0.927 | 16.98 | 1.59 |
| O36 | 1 | 0.699 0.662 0.674 | 6 | 6.702 | -0.702 | 18.10 | 1.63 |

For an error bar the charges were found again in r²SCAN with lighter settings: 500 eV, a 2×2×2 mesh, a grid of 108×108×128 points and no rVV10.

```
* Integrated atomic properties
# Integrable properties 1 to 4
# Id   cp   ncp   Name  Z   mult     Volume            Pop             Lap          electrons
  1    1    1      O    8   --   1.21916332E+02  8.99031172E+00  6.94423453E-01  6.83829483E+00
  2    2    2      O    8   --   1.06262711E+02  8.82639341E+00 -1.04671741E-01  6.82430033E+00
  3    3    3      O    8   --   1.28981363E+02  8.91300878E+00 -1.70688290E+00  6.92808413E+00
  4    4    4      O    8   --   1.26816144E+02  8.79252260E+00 -2.43860601E+00  6.84881768E+00
  5    5    5      O    8   --   1.19127987E+02  8.74146763E+00 -1.46011424E-01  6.81827716E+00
  6    6    6      O    8   --   1.14551873E+02  9.06951390E+00  4.33881989E-01  6.83555272E+00
  7    7    7      O    8   --   1.25353471E+02  8.85372182E+00 -3.25938575E+00  6.84262734E+00
  8    8    8      O    8   --   1.17531134E+02  8.65229124E+00  1.56453086E+00  6.68216076E+00
  9    9    9      O    8   --   1.05800804E+02  8.73692707E+00 -1.95639537E-01  6.79235655E+00
  10   10   10     O    8   --   1.11135897E+02  8.74630530E+00 -6.91425929E-01  6.79605445E+00
  11   11   11     O    8   --   1.10999224E+02  8.75152484E+00 -5.02807562E-01  6.81471217E+00
  12   12   12     O    8   --   1.02828156E+02  8.86054855E+00 -5.34564441E-01  6.80308290E+00
  13   13   13     O    8   --   1.12603978E+02  8.97522744E+00  4.07814161E-01  7.00635140E+00
  14   14   14     O    8   --   1.15216889E+02  9.13888412E+00 -9.95112839E-02  6.90983831E+00
  15   15   15     O    8   --   1.20095935E+02  8.89579149E+00  7.21888475E-01  6.83073067E+00
  16   16   16     O    8   --   1.19358057E+02  8.76911586E+00  5.65201186E+00  6.84912802E+00
  17   17   17     O    8   --   1.27819551E+02  9.03542901E+00  1.11837763E-01  6.92293602E+00
  18   18   18     O    8   --   9.84068144E+01  8.95884434E+00 -5.43002710E-01  7.02068863E+00
  19   19   19     O    8   --   1.03462026E+02  9.21066052E+00  4.02652160E-01  6.82175270E+00
  20   20   20     O    8   --   1.19447871E+02  8.81655879E+00 -3.25032799E-01  6.81709350E+00
  21   21   21     O    8   --   1.07107447E+02  8.95085743E+00 -1.08009149E+00  7.02037149E+00
  22   22   22     O    8   --   1.17758334E+02  9.11003394E+00 -2.14867423E+00  6.81541027E+00
  23   23   23     O    8   --   1.20318767E+02  8.90367046E+00 -5.40328442E-01  6.84700454E+00
  24   24   24     O    8   --   1.10695087E+02  8.79103126E+00  1.45016498E+00  6.81416188E+00
  25   25   25     O    8   --   1.18401232E+02  8.80317109E+00 -1.38261837E+00  6.83058796E+00
  26   26   26     O    8   --   1.22073545E+02  8.94236645E+00 -2.87876144E-01  6.90152662E+00
  27   27   27     O    8   --   1.02439044E+02  8.94533387E+00 -1.62778475E-01  6.82552697E+00
  28   28   28     O    8   --   1.08745564E+02  8.72269047E+00 -3.83498247E-01  6.79371976E+00
  29   29   29     O    8   --   1.10218322E+02  8.87373293E+00 -1.22562512E+00  6.78720704E+00
  30   30   30     O    8   --   1.06100164E+02  8.72638999E+00 -3.47455490E-01  6.81176021E+00
  31   31   31     O    8   --   1.09567539E+02  8.95387418E+00 -3.17990739E+00  7.01396716E+00
  32   32   32     O    8   --   1.32380607E+02  9.03386468E+00 -5.98121560E-02  6.93188896E+00
  33   33   33     O    8   --   1.10339417E+02  8.81347694E+00 -4.00087500E-01  6.82707972E+00
  34   34   34     O    8   --   1.18171604E+02  8.80826666E+00 -2.09976971E+00  6.83220201E+00
  35   35   35     O    8   --   1.14380836E+02  8.85822682E+00 -1.31403377E+00  6.91834791E+00
  36   36   36     O    8   --   1.22230977E+02  8.60441655E+00 -3.44576621E-02  6.69595670E+00
  37   37   37     Cr   24  --   5.17477164E+01  2.11676954E+01 -1.24637725E-01  1.18542781E+01
  38   38   38     Cr   24  --   5.16533478E+01  2.57656982E+01 -5.79448297E+00  1.18518831E+01
  39   39   39     Cr   24  --   5.10307058E+01  2.24418763E+01 -9.52347947E-01  1.18555667E+01
  40   40   40     Cr   24  --   5.12702706E+01  2.04906414E+01 -1.31245574E-01  1.18581384E+01
  41   41   41     Cr   24  --   5.08054017E+01  2.13354926E+01  1.60048092E+00  1.18963319E+01
  42   42   42     Cr   24  --   5.23057868E+01  2.05605800E+01  1.88742648E-01  1.18563432E+01
  43   43   43     Cr   24  --   5.21756781E+01  2.12934080E+01 -2.06102871E-01  1.18565996E+01
  44   44   44     Cr   24  --   5.09741048E+01  2.06794859E+01  1.57239593E-01  1.18551453E+01
  45   45   45     Cr   24  --   5.08576532E+01  2.11260008E+01 -7.34142146E-02  1.18563188E+01
  46   46   46     Cr   24  --   5.07077174E+01  2.05122450E+01  7.37054322E-01  1.19010684E+01
  47   47   47     La   57  --   1.20821214E+02  5.38749916E+01  1.45466697E+00  8.67257060E+00
  48   48   48     La   57  --   1.18646811E+02  5.26556686E+01  5.52118022E+00  8.67442958E+00
  49   49   49     La   57  --   1.19757508E+02  5.71436190E+01  1.14408208E+01  8.67334905E+00
  50   50   50     La   57  --   1.24696947E+02  5.13439173E+01 -6.26035811E-02  8.66842099E+00
------------------------------------------------------------------------------------------------
  Sum                            5.13609557E+03  7.49967772E+02 -1.02614861E-11  4.00000003E+02
```

critic2 took 4.4 s, reading the grids included, with 16 threads (AMD EPYC).

Then they were found with those settings in the hybrid HSE06.

```
       N       E                     dE             d eps       ncg     rms          rms(c)
DAV:   1    -0.511108587221E+03   -0.51111E+03   -0.57441E+00  5360   0.380E+01    0.577E+00
DAV:   2    -0.510822273809E+03    0.28631E+00   -0.43161E+00  7312   0.228E+01    0.222E+00
DAV:   3    -0.511051754987E+03   -0.22948E+00   -0.94658E-01  7680   0.100E+01    0.293E+00
DAV:   4    -0.510994040448E+03    0.57715E-01   -0.15792E-01  6512   0.626E+00    0.217E+00
DAV:   5    -0.511011628366E+03   -0.17588E-01   -0.15575E-01  7104   0.240E+00    0.178E+00
DAV:   6    -0.511006084482E+03    0.55439E-02   -0.39618E-02  5968   0.321E+00    0.127E+00
DAV:   7    -0.511007894496E+03   -0.18100E-02   -0.23247E-02  5536   0.113E+00    0.107E+00
DAV:   8    -0.511006900038E+03    0.99446E-03   -0.30396E-03  3400   0.132E+00    0.809E-01
DAV:   9    -0.511006512693E+03    0.38735E-03   -0.15853E-03  2880   0.620E-01    0.616E-01
DAV:  10    -0.511006236570E+03    0.27612E-03   -0.11510E-03  2880   0.762E-01    0.461E-01
DAV:  11    -0.511006343298E+03   -0.10673E-03   -0.33554E-03  3072   0.579E-01    0.312E-01
DAV:  12    -0.511006351109E+03   -0.78108E-05   -0.93149E-04  2880   0.614E-01    0.237E-01
DAV:  13    -0.511006379919E+03   -0.28810E-04   -0.89155E-04  2856   0.559E-01    0.181E-01
DAV:  14    -0.511006437017E+03   -0.57098E-04   -0.88426E-04  2720   0.575E-01
   1 F= -.51100644E+03 E0= -.51100644E+03  d E =-.811493E-38
```

```
* Integrated atomic properties
# Integrable properties 1 to 4
# Id   cp   ncp   Name  Z   mult     Volume            Pop             Lap          electrons
  1    1    1      O    8   --   1.22130145E+02  9.00435828E+00  7.31480148E-01  6.85219179E+00
  2    2    2      O    8   --   1.06345146E+02  8.84122507E+00 -9.68225210E-02  6.83892499E+00
  3    3    3      O    8   --   1.29395680E+02  8.93232451E+00 -1.65126703E+00  6.94713047E+00
  4    4    4      O    8   --   1.26908639E+02  8.80725416E+00 -2.33410586E+00  6.86320144E+00
  5    5    5      O    8   --   1.19157450E+02  8.75571209E+00 -1.76067090E-01  6.83205066E+00
  6    6    6      O    8   --   1.14613370E+02  9.08369255E+00  4.22537524E-01  6.84959116E+00
  7    7    7      O    8   --   1.25475959E+02  8.86864929E+00 -3.16744481E+00  6.85720718E+00
  8    8    8      O    8   --   1.17442923E+02  8.65778905E+00  1.56758819E+00  6.68785530E+00
  9    9    9      O    8   --   1.05845692E+02  8.75021915E+00 -1.79299314E-01  6.80534387E+00
  10   10   10     O    8   --   1.11182499E+02  8.75947124E+00 -7.22453158E-01  6.80903358E+00
  11   11   11     O    8   --   1.11067062E+02  8.76608980E+00 -4.95559650E-01  6.82910988E+00
  12   12   12     O    8   --   1.02869688E+02  8.87440356E+00 -5.56100865E-01  6.81687703E+00
  13   13   13     O    8   --   1.12697973E+02  8.99778021E+00  4.63900012E-01  7.02860436E+00
  14   14   14     O    8   --   1.15288122E+02  9.16500529E+00 -6.36444342E-02  6.93540515E+00
  15   15   15     O    8   --   1.20235736E+02  8.90997691E+00  7.42480919E-01  6.84478986E+00
  16   16   16     O    8   --   1.19426208E+02  8.78486976E+00  5.35291057E+00  6.86449757E+00
  17   17   17     O    8   --   1.28110328E+02  9.06115387E+00  1.32436752E-01  6.94792780E+00
  18   18   18     O    8   --   9.86472402E+01  8.98328985E+00 -4.99165143E-01  7.04471716E+00
  19   19   19     O    8   --   1.03413873E+02  9.22417755E+00  4.12532074E-01  6.83542712E+00
  20   20   20     O    8   --   1.19615510E+02  8.82951538E+00 -3.09281956E-01  6.82990490E+00
  21   21   21     O    8   --   1.07271326E+02  8.97532302E+00 -1.03604782E+00  7.04464515E+00
  22   22   22     O    8   --   1.17914817E+02  9.12390421E+00 -2.38827758E+00  6.82942606E+00
  23   23   23     O    8   --   1.20450989E+02  8.91880836E+00 -5.04106136E-01  6.86202753E+00
  24   24   24     O    8   --   1.10734846E+02  8.80494259E+00  1.32304867E+00  6.82770527E+00
  25   25   25     O    8   --   1.18598710E+02  8.81854790E+00 -1.33932964E+00  6.84584863E+00
  26   26   26     O    8   --   1.22421512E+02  8.96057275E+00 -1.81379817E-01  6.91977983E+00
  27   27   27     O    8   --   1.02487190E+02  8.96012023E+00  3.92657334E-03  6.84023534E+00
  28   28   28     O    8   --   1.08776681E+02  8.73706608E+00 -4.32021175E-01  6.80769533E+00
  29   29   29     O    8   --   1.10225017E+02  8.88643425E+00 -1.06092467E+00  6.79964632E+00
  30   30   30     O    8   --   1.06156429E+02  8.74087503E+00 -3.36964860E-01  6.82598440E+00
  31   31   31     O    8   --   1.09808318E+02  8.97658926E+00 -3.05846642E+00  7.03653982E+00
  32   32   32     O    8   --   1.32788190E+02  9.05987569E+00 -8.76693346E-02  6.95718027E+00
  33   33   33     O    8   --   1.10312921E+02  8.82680099E+00 -3.76140530E-01  6.84027955E+00
  34   34   34     O    8   --   1.18307495E+02  8.82299411E+00 -2.23378043E+00  6.84678662E+00
  35   35   35     O    8   --   1.14427192E+02  8.88467514E+00 -1.30319015E+00  6.94425656E+00
  36   36   36     O    8   --   1.22232503E+02  8.61088081E+00 -4.55071805E-02  6.70256169E+00
  37   37   37     Cr   24  --   5.16899090E+01  2.11240604E+01 -1.43551219E-01  1.18105525E+01
  38   38   38     Cr   24  --   5.15962746E+01  2.57215687E+01 -5.67656155E+00  1.18078747E+01
  39   39   39     Cr   24  --   5.09646673E+01  2.23982816E+01 -8.76060144E-01  1.18119099E+01
  40   40   40     Cr   24  --   5.12060810E+01  2.04470480E+01 -1.16747013E-01  1.18144417E+01
  41   41   41     Cr   24  --   5.07683983E+01  2.12930384E+01  1.52165774E+00  1.18543717E+01
  42   42   42     Cr   24  --   5.22477135E+01  2.05170705E+01  1.77030429E-01  1.18126117E+01
  43   43   43     Cr   24  --   5.21295659E+01  2.12499599E+01 -1.91638021E-01  1.18130244E+01
  44   44   44     Cr   24  --   5.09151697E+01  2.06360897E+01  1.60519851E-01  1.18111098E+01
  45   45   45     Cr   24  --   5.08048188E+01  2.10824973E+01 -6.65339131E-02  1.18126534E+01
  46   46   46     Cr   24  --   5.06884123E+01  2.04709999E+01  6.86070828E-01  1.18596923E+01
  47   47   47     La   57  --   1.19847255E+02  5.38355194E+01  1.68758039E+00  8.63539988E+00
  48   48   48     La   57  --   1.17748737E+02  5.26168925E+01  5.40733160E+00  8.63797022E+00
  49   49   49     La   57  --   1.18795151E+02  5.71051526E+01  1.12138931E+01  8.63691055E+00
  50   50   50     La   57  --   1.23599423E+02  5.13041392E+01 -2.23444539E-01  8.63101839E+00
  51    --   --    ??   --  --   2.50847887E-01  5.56318235E-05 -1.39335301E-02  5.55888816E-05
  52    --   --    ??   --  --   5.97615370E-02  1.65496813E-05 -6.34378172E-02  1.65329658E-05
------------------------------------------------------------------------------------------------
  Sum                            5.13609557E+03  7.49967758E+02  3.96285782E-12  4.00000003E+02
```

The error bar is the root of the sum of the squares of the two changes in each element's mean. It covers the settings and the choice between these two functionals, and not the choice of how to divide space. The runs have the same k-points, so it doesn't cover those either.

| Element | First run (e) | Lighter settings (e) | HSE06 (e) | ± |
| --- | --- | --- | --- | --- |
| La | +2.327 | +2.328 | +2.365 | 0.037 |
| Cr | +2.157 | +2.136 | +2.179 | 0.048 |
| O | -0.858 | -0.852 | -0.868 | 0.017 |

Hirshfeld's rule divides space otherwise. It shares the density at each point among the atoms in proportion to their free, neutral densities, and usually gives smaller charges. Here it was applied to the smooth valence density of the first run.

```
* Integrated atomic properties
# Integrable properties 1 to 4
# Id   cp   ncp   Name  Z   mult     Volume            Pop             Lap          electrons
  1    1    1      O    8   --   7.44889088E+01  8.23904929E+00 -1.56275766E+00  6.27055709E+00
  2    2    2      O    8   --   6.83539271E+01  8.25972759E+00 -1.54455058E+00  6.26592002E+00
  3    3    3      O    8   --   7.31305795E+01  8.32906934E+00 -1.72570491E+00  6.29889860E+00
  4    4    4      O    8   --   7.71265540E+01  8.26803447E+00 -1.56352227E+00  6.27634851E+00
  5    5    5      O    8   --   7.44008487E+01  8.25171439E+00 -1.50886898E+00  6.26534122E+00
  6    6    6      O    8   --   7.14895690E+01  8.23462436E+00 -1.56022111E+00  6.27029169E+00
  7    7    7      O    8   --   7.69130678E+01  8.29257300E+00 -1.54288773E+00  6.27756998E+00
  8    8    8      O    8   --   8.16990048E+01  8.23258017E+00 -1.10789053E+00  6.23805826E+00
  9    9    9      O    8   --   6.95842853E+01  8.36868847E+00 -1.51116193E+00  6.24808987E+00
  10   10   10     O    8   --   7.10045820E+01  8.25021107E+00 -1.49195409E+00  6.25433834E+00
  11   11   11     O    8   --   7.11507262E+01  8.29903431E+00 -1.52548104E+00  6.26222738E+00
  12   12   12     O    8   --   6.86543183E+01  8.22107307E+00 -1.50309204E+00  6.25567468E+00
  13   13   13     O    8   --   6.57885743E+01  8.27322206E+00 -1.92499407E+00  6.31383860E+00
  14   14   14     O    8   --   7.36608980E+01  8.26584701E+00 -1.52740901E+00  6.29951373E+00
  15   15   15     O    8   --   7.38462246E+01  8.22163803E+00 -1.54458438E+00  6.26961330E+00
  16   16   16     O    8   --   7.27689139E+01  8.26767963E+00 -1.57133629E+00  6.27782261E+00
  17   17   17     O    8   --   7.59999686E+01  8.33943940E+00 -1.54980823E+00  6.30554297E+00
  18   18   18     O    8   --   6.25200174E+01  8.31284808E+00 -1.97678572E+00  6.31997459E+00
  19   19   19     O    8   --   6.69529867E+01  8.28272037E+00 -1.54864261E+00  6.26529136E+00
  20   20   20     O    8   --   7.41906066E+01  8.23730643E+00 -1.52590147E+00  6.26216145E+00
  21   21   21     O    8   --   6.41983447E+01  8.36464905E+00 -1.97086417E+00  6.32195345E+00
  22   22   22     O    8   --   7.50613071E+01  8.25687288E+00 -1.50575464E+00  6.26286803E+00
  23   23   23     O    8   --   7.49635876E+01  8.26504237E+00 -1.56733069E+00  6.27360508E+00
  24   24   24     O    8   --   7.10966304E+01  8.31028024E+00 -1.53040332E+00  6.26191877E+00
  25   25   25     O    8   --   7.52862689E+01  8.26476003E+00 -1.51873715E+00  6.27214552E+00
  26   26   26     O    8   --   7.25623182E+01  8.26902051E+00 -1.67256380E+00  6.29069372E+00
  27   27   27     O    8   --   6.78760996E+01  8.32231969E+00 -1.56505967E+00  6.26342292E+00
  28   28   28     O    8   --   7.12497547E+01  8.26273295E+00 -1.47593857E+00  6.25625566E+00
  29   29   29     O    8   --   7.10284222E+01  8.25577567E+00 -1.47239422E+00  6.25029056E+00
  30   30   30     O    8   --   6.90117503E+01  8.25634341E+00 -1.53639042E+00  6.25643157E+00
  31   31   31     O    8   --   6.51051286E+01  8.28414533E+00 -1.95955457E+00  6.31577086E+00
  32   32   32     O    8   --   7.70270126E+01  8.32319369E+00 -1.56618050E+00  6.30991439E+00
  33   33   33     O    8   --   6.98424239E+01  8.25679250E+00 -1.55701775E+00  6.26449649E+00
  34   34   34     O    8   --   7.39105163E+01  8.25866329E+00 -1.54502894E+00  6.26756981E+00
  35   35   35     O    8   --   7.24296778E+01  8.27963548E+00 -1.54308310E+00  6.30324971E+00
  36   36   36     O    8   --   8.29340575E+01  8.22631309E+00 -1.13554019E+00  6.24309555E+00
  37   37   37     Cr   24  --   1.53366645E+02  2.24819359E+01  3.10079899E+00  1.32246242E+01
  38   38   38     Cr   24  --   1.52918013E+02  2.27972130E+01  3.11228841E+00  1.32243354E+01
  39   39   39     Cr   24  --   1.49808414E+02  2.31151819E+01  3.08727013E+00  1.32264710E+01
  40   40   40     Cr   24  --   1.49063237E+02  2.26849801E+01  3.07787224E+00  1.32279019E+01
  41   41   41     Cr   24  --   1.33565513E+02  2.44384501E+01  2.82593722E+00  1.32604936E+01
  42   42   42     Cr   24  --   1.57112020E+02  2.44866103E+01  3.03900218E+00  1.32184468E+01
  43   43   43     Cr   24  --   1.55829144E+02  2.24907756E+01  3.06387750E+00  1.32207618E+01
  44   44   44     Cr   24  --   1.45704566E+02  2.27987070E+01  3.11582235E+00  1.32272983E+01
  45   45   45     Cr   24  --   1.44973437E+02  2.38093618E+01  3.10180501E+00  1.32318247E+01
  46   46   46     Cr   24  --   1.33369278E+02  2.22478431E+01  2.84729814E+00  1.32613571E+01
  47   47   47     La   57  --   2.65455008E+02  5.46188890E+01  6.49775608E+00  1.04428239E+01
  48   48   48     La   57  --   2.57329042E+02  5.48955108E+01  6.60905110E+00  1.04620454E+01
  49   49   49     La   57  --   2.66447722E+02  5.43284351E+01  6.55579573E+00  1.04474283E+01
  50   50   50     La   57  --   2.73845664E+02  5.44523893E+01  6.40482125E+00  1.04134321E+01
------------------------------------------------------------------------------------------------
  Sum                            5.13609557E+03  7.47549904E+02  1.76020976E-10  4.00000001E+02
```

critic2 took 18.9 s, reading the grids included, with 16 threads (AMD EPYC).

| Element | Valence | Mean N | Hirshfeld charge (e) | Bader charge (e) |
| --- | --- | --- | --- | --- |
| La | 11 | 10.441 | +0.559 | +2.327 |
| Cr | 14 | 13.232 | +0.768 | +2.157 |
| O | 6 | 6.275 | -0.275 | -0.858 |

The nominal charges are oxidation states that were assumed with the composition, and not calculated, so they need not be this structure's. Against them the mean Bader charges are La +2.33 for +3 (78%), Cr +2.16 for +6 (36%) and O -0.86 for -2 (43%).

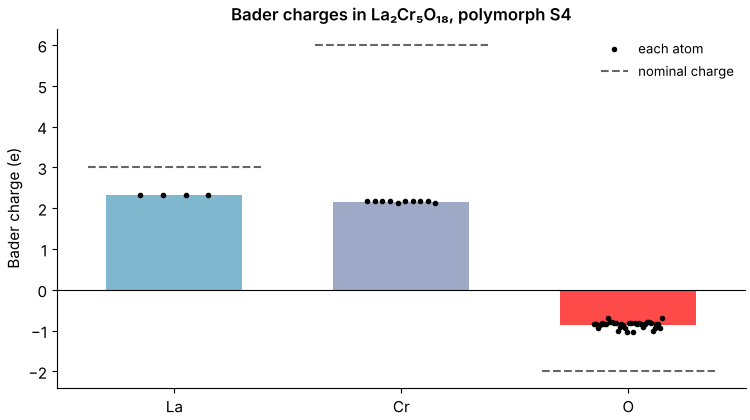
The Bader charge of each atom (dots) and each element's mean (bars), with the assumed nominal charges (dashed).

Neighbours are pairs with no third atom in the sphere that they span, and within 1.2 times either atom's nearest distance, with each distance scaled by the two covalent radii. A contact with under a fifth of the density of the densest one between the same elements is left out, as is one whose line dips twice. Along each pair's straight line the density of all electrons was interpolated, and its least value found. That lies close to the bond critical point of an unbent bond. It is low where closed shells touch, and higher where electrons are shared. Its place divides the distance into two radii.

| Pair | Distance (Å) | In the cell | Least density (e/Å³) | First radius (Å) | Second radius (Å) |
| --- | --- | --- | --- | --- | --- |
| Cr5–O8 | 1.576 | 1 | 1.960 | 0.82 | 0.76 |
| Cr10–O36 | 1.579 | 1 | 1.943 | 0.82 | 0.76 |
| Cr3–O9 | 1.599 | 1 | 1.816 | 0.83 | 0.77 |
| Cr6–O29 | 1.599 | 1 | 1.814 | 0.83 | 0.77 |
| Cr7–O10 | 1.600 | 1 | 1.810 | 0.83 | 0.77 |
| Cr2–O28 | 1.602 | 1 | 1.797 | 0.83 | 0.77 |
| Cr9–O12 | 1.603 | 1 | 1.788 | 0.83 | 0.77 |
| Cr4–O30 | 1.604 | 1 | 1.786 | 0.83 | 0.77 |
| Cr2–O24 | 1.606 | 1 | 1.776 | 0.84 | 0.77 |
| Cr1–O11 | 1.607 | 1 | 1.771 | 0.84 | 0.77 |
| Cr1–O5 | 1.607 | 1 | 1.770 | 0.84 | 0.77 |
| Cr8–O19 | 1.608 | 1 | 1.762 | 0.84 | 0.77 |
| Cr4–O20 | 1.609 | 1 | 1.765 | 0.84 | 0.77 |
| Cr6–O33 | 1.609 | 1 | 1.760 | 0.84 | 0.77 |
| Cr8–O22 | 1.609 | 1 | 1.764 | 0.84 | 0.77 |
| Cr8–O27 | 1.609 | 1 | 1.759 | 0.84 | 0.77 |
| Cr7–O34 | 1.611 | 1 | 1.755 | 0.84 | 0.77 |
| Cr9–O2 | 1.611 | 1 | 1.750 | 0.84 | 0.77 |
| Cr2–O16 | 1.613 | 1 | 1.736 | 0.84 | 0.77 |
| Cr1–O15 | 1.614 | 1 | 1.737 | 0.84 | 0.77 |
| Cr7–O6 | 1.614 | 1 | 1.738 | 0.84 | 0.77 |
| Cr3–O1 | 1.615 | 1 | 1.735 | 0.84 | 0.78 |
| Cr9–O25 | 1.615 | 1 | 1.735 | 0.84 | 0.78 |
| Cr6–O23 | 1.616 | 1 | 1.731 | 0.84 | 0.78 |
| Cr4–O7 | 1.617 | 1 | 1.731 | 0.84 | 0.78 |
| Cr3–O4 | 1.618 | 1 | 1.724 | 0.84 | 0.78 |
| Cr10–O26 | 1.633 | 1 | 1.653 | 0.83 | 0.80 |
| Cr5–O3 | 1.641 | 1 | 1.612 | 0.84 | 0.80 |
| Cr5–O13 | 1.675 | 1 | 1.473 | 0.85 | 0.82 |
| Cr10–O31 | 1.680 | 1 | 1.456 | 0.86 | 0.82 |
| Cr5–O18 | 1.684 | 1 | 1.437 | 0.86 | 0.83 |
| Cr10–O21 | 1.687 | 1 | 1.426 | 0.86 | 0.83 |
| Cr3–O14 | 1.744 | 1 | 1.188 | 0.89 | 0.85 |
| Cr4–O35 | 1.744 | 1 | 1.185 | 0.89 | 0.85 |
| Cr9–O17 | 1.745 | 1 | 1.185 | 0.89 | 0.86 |
| Cr2–O35 | 1.746 | 1 | 1.176 | 0.89 | 0.86 |
| Cr1–O14 | 1.748 | 1 | 1.177 | 0.89 | 0.86 |
| Cr7–O17 | 1.748 | 1 | 1.173 | 0.89 | 0.86 |
| Cr8–O32 | 1.750 | 1 | 1.168 | 0.89 | 0.86 |
| Cr6–O32 | 1.752 | 1 | 1.159 | 0.89 | 0.86 |
| La3–O3 | 2.451 | 1 | 0.357 | 1.32 | 1.13 |
| La4–O23 | 2.455 | 1 | 0.349 | 1.35 | 1.10 |
| La2–O26 | 2.457 | 1 | 0.354 | 1.33 | 1.13 |
| La1–O18 | 2.464 | 1 | 0.352 | 1.33 | 1.13 |
| La1–O16 | 2.467 | 1 | 0.336 | 1.36 | 1.11 |
| La1–O4 | 2.472 | 1 | 0.337 | 1.36 | 1.11 |
| La1–O31 | 2.479 | 1 | 0.338 | 1.34 | 1.14 |
| La1–O27 | 2.488 | 1 | 0.318 | 1.37 | 1.12 |
| La2–O7 | 2.489 | 1 | 0.326 | 1.34 | 1.14 |
| La2–O24 | 2.491 | 1 | 0.318 | 1.37 | 1.12 |
| La4–O19 | 2.498 | 1 | 0.313 | 1.35 | 1.15 |
| La4–O30 | 2.498 | 1 | 0.311 | 1.35 | 1.15 |
| La4–O13 | 2.498 | 1 | 0.322 | 1.35 | 1.15 |
| La1–O10 | 2.499 | 1 | 0.313 | 1.37 | 1.12 |
| La3–O2 | 2.499 | 1 | 0.313 | 1.35 | 1.15 |
| La4–O21 | 2.499 | 1 | 0.326 | 1.35 | 1.15 |
| La3–O34 | 2.501 | 1 | 0.311 | 1.35 | 1.15 |
| La1–O15 | 2.506 | 1 | 0.308 | 1.35 | 1.15 |
| La3–O33 | 2.513 | 1 | 0.303 | 1.36 | 1.16 |
| La4–O25 | 2.513 | 1 | 0.306 | 1.36 | 1.16 |
| La2–O1 | 2.520 | 1 | 0.299 | 1.36 | 1.16 |
| La2–O5 | 2.521 | 1 | 0.296 | 1.36 | 1.16 |
| La4–O11 | 2.524 | 1 | 0.292 | 1.36 | 1.16 |
| La4–O6 | 2.526 | 1 | 0.295 | 1.36 | 1.16 |
| La3–O9 | 2.534 | 1 | 0.284 | 1.37 | 1.17 |
| La3–O22 | 2.534 | 1 | 0.289 | 1.37 | 1.17 |
| La2–O12 | 2.536 | 1 | 0.281 | 1.37 | 1.17 |
| La3–O28 | 2.536 | 1 | 0.284 | 1.37 | 1.17 |
| La2–O29 | 2.544 | 1 | 0.278 | 1.37 | 1.17 |
| La1–O20 | 2.557 | 1 | 0.275 | 1.38 | 1.18 |
| La2–O18 | 2.585 | 1 | 0.271 | 1.40 | 1.19 |
| La3–O21 | 2.622 | 1 | 0.250 | 1.42 | 1.21 |
| La3–O31 | 2.700 | 1 | 0.209 | 1.46 | 1.24 |
| La2–O13 | 2.744 | 1 | 0.191 | 1.48 | 1.26 |

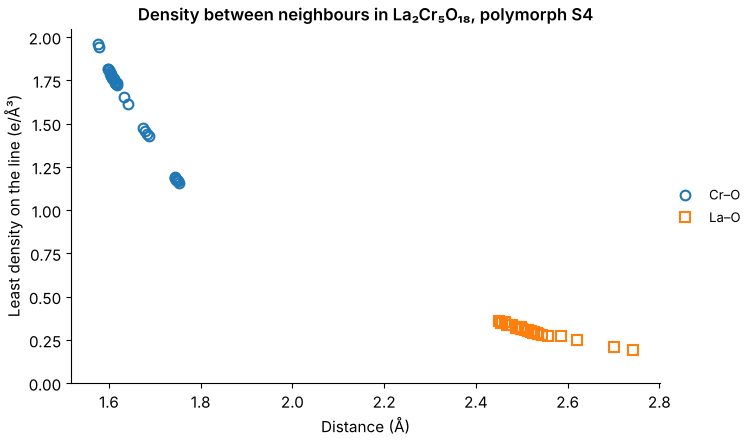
The least electron density on the straight line between each pair of neighbours, against their distance.

This is the density in e/Å³ along the densest contact of each pair of elements, against the share of the way from the first atom to the second.

| Share | Cr–O, 1.58 Å | La–O, 2.45 Å |
| --- | --- | --- |
| 0.15 | 28.3 | 35.9 |
| 0.20 | 16.3 | 10.9 |
| 0.25 | 12.2 | 4.06 |
| 0.30 | 8.07 | 2.3 |
| 0.35 | 5.05 | 1.46 |
| 0.40 | 3.25 | 0.917 |
| 0.45 | 2.33 | 0.579 |
| 0.50 | 1.99 | 0.403 |
| 0.55 | 2.02 | 0.357 |
| 0.60 | 2.33 | 0.426 |
| 0.65 | 2.9 | 0.628 |
| 0.70 | 3.75 | 1.05 |
| 0.75 | 4.86 | 1.82 |
| 0.80 | 6.18 | 3.17 |
| 0.85 | 8.61 | 5.22 |

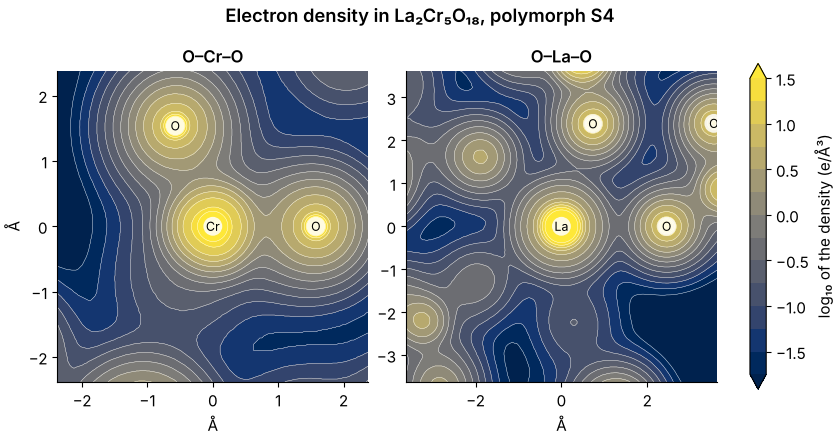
The density of all electrons in planes through O–Cr–O and O–La–O, with contours a quarter of a decade apart. Atoms within 0.35 Å of a plane are labelled.

The electron localisation function, ELF, is near 1 where electrons pair, 0.5 in a uniform gas, and near 0 between closed shells. It was found from the smooth valence orbitals on a grid of 54×54×64 points, so it is only qualitative near a nucleus, and means nothing inside the cores. These are its values along the same lines.

| Share | Cr–O | La–O |
| --- | --- | --- |
| 0.25 | 0.67 | 0.87 |
| 0.30 | 0.65 | 0.89 |
| 0.35 | 0.56 | 0.87 |
| 0.40 | 0.43 | 0.77 |
| 0.45 | 0.34 | 0.49 |
| 0.50 | 0.35 | 0.21 |
| 0.55 | 0.48 | 0.15 |
| 0.60 | 0.65 | 0.31 |
| 0.65 | 0.75 | 0.60 |
| 0.70 | 0.76 | 0.80 |
| 0.75 | 0.70 | 0.86 |

| Pair | Mean ELF where the density is least |
| --- | --- |
| Cr–O | 0.35 |
| La–O | 0.12 |

Its maxima above 0.6 that lie over 0.45 Å from every nucleus mark bonding pairs, lone pairs, or the closed outer shell of an anion or a cation. One this close to a heavy atom can lie inside its core. In a void with almost no density the function is unreliable. Those over 0.5 Å beyond the nearest atom's covalent radius aren't listed. This is the highest beside each site.

| Nearest site | ELF | Fractional position | Distance (Å) | Next nearest | Its distance (Å) |
| --- | --- | --- | --- | --- | --- |
| La4 | 0.91 | 0.685 0.315 0.562 | 0.82 | O21 | 2.15 |
| La1 | 0.91 | 0.333 0.685 0.062 | 0.83 | O18 | 2.04 |
| La2 | 0.91 | 0.704 0.333 0.078 | 0.80 | O13 | 2.05 |
| La3 | 0.90 | 0.222 0.722 0.547 | 0.79 | O22 | 1.99 |
| O8 | 0.87 | 0.241 0.278 0.375 | 0.61 | Cr5 | 2.18 |
| O36 | 0.87 | 0.759 0.685 0.672 | 0.58 | Cr10 | 2.14 |
| O17 | 0.87 | 0.074 0.111 0.797 | 0.60 | Cr9 | 2.04 |
| O35 | 0.87 | 0.074 0.093 0.281 | 0.61 | Cr2 | 2.05 |
| O14 | 0.87 | 0.907 0.907 0.719 | 0.58 | Cr1 | 2.03 |
| O32 | 0.87 | 0.926 0.889 0.219 | 0.63 | Cr8 | 2.05 |
| O10 | 0.87 | 0.389 0.981 0.828 | 0.61 | Cr7 | 2.00 |
| O20 | 0.87 | 0.204 0.426 0.984 | 0.59 | Cr4 | 1.94 |
| O29 | 0.87 | 0.611 0.056 0.188 | 0.60 | Cr6 | 2.07 |
| O15 | 0.87 | 0.556 0.796 0.000 | 0.63 | Cr1 | 2.05 |
| O1 | 0.87 | 0.778 0.574 0.016 | 0.58 | Cr3 | 2.01 |
| O25 | 0.87 | 0.963 0.259 0.500 | 0.60 | Cr9 | 2.07 |
| O28 | 0.87 | 0.389 0.944 0.344 | 0.60 | Cr2 | 2.07 |
| O26 | 0.87 | 0.519 0.333 0.844 | 0.61 | Cr10 | 2.02 |
| O12 | 0.86 | 0.870 0.407 0.812 | 0.59 | Cr9 | 2.16 |
| O19 | 0.86 | 0.815 0.500 0.500 | 0.61 | La4 | 2.16 |
| O11 | 0.86 | 0.611 0.074 0.672 | 0.60 | Cr1 | 2.10 |
| O24 | 0.86 | 0.444 0.185 0.016 | 0.63 | Cr2 | 2.00 |
| O9 | 0.86 | 0.130 0.630 0.703 | 0.57 | La3 | 2.02 |
| O5 | 0.86 | 0.741 0.130 0.938 | 0.58 | La2 | 1.97 |
| O7 | 0.86 | 0.981 0.241 0.000 | 0.56 | Cr4 | 1.95 |
| O2 | 0.86 | 0.204 0.444 0.516 | 0.57 | Cr9 | 1.99 |
| O4 | 0.86 | 0.000 0.759 0.000 | 0.58 | Cr3 | 1.85 |
| O33 | 0.86 | 0.519 0.796 0.438 | 0.61 | La3 | 1.97 |
| O22 | 0.86 | 0.074 0.741 0.500 | 0.61 | Cr8 | 2.17 |
| O13 | 0.86 | 0.611 0.296 0.312 | 0.56 | Cr5 | 2.09 |
| O18 | 0.86 | 0.426 0.463 0.062 | 0.60 | Cr5 | 2.04 |
| O23 | 0.86 | 0.759 0.037 0.484 | 0.61 | Cr6 | 2.03 |
| O6 | 0.86 | 0.481 0.204 0.578 | 0.58 | La4 | 2.02 |
| O3 | 0.86 | 0.352 0.611 0.359 | 0.62 | La3 | 1.97 |
| O30 | 0.86 | 0.907 0.426 0.281 | 0.62 | Cr4 | 2.13 |
| O27 | 0.86 | 0.167 0.611 0.203 | 0.60 | La1 | 2.10 |
| O34 | 0.86 | 0.241 0.870 0.609 | 0.59 | La3 | 2.02 |
| O16 | 0.86 | 0.259 0.852 0.109 | 0.60 | La1 | 2.01 |
| O21 | 0.86 | 0.574 0.500 0.516 | 0.57 | La4 | 2.12 |
| O31 | 0.86 | 0.370 0.704 0.781 | 0.62 | La1 | 2.09 |
| Cr5 | 0.78 | 0.481 0.481 0.234 | 0.47 | O3 | 1.53 |
| Cr4 | 0.78 | 0.074 0.278 0.109 | 0.47 | O7 | 1.49 |
| Cr2 | 0.78 | 0.296 0.074 0.203 | 0.46 | O24 | 1.52 |
| Cr1 | 0.78 | 0.741 0.000 0.812 | 0.45 | O5 | 1.50 |
| Cr9 | 0.78 | 0.056 0.315 0.688 | 0.46 | O2 | 1.52 |
| Cr6 | 0.78 | 0.759 0.981 0.312 | 0.46 | O23 | 1.48 |
| Cr10 | 0.78 | 0.556 0.556 0.750 | 0.46 | O26 | 1.49 |
| Cr3 | 0.78 | 0.907 0.722 0.891 | 0.49 | O1 | 1.45 |
| Cr7 | 0.77 | 0.296 0.093 0.703 | 0.51 | O10 | 1.50 |
| Cr8 | 0.77 | 0.944 0.704 0.391 | 0.49 | O22 | 1.45 |

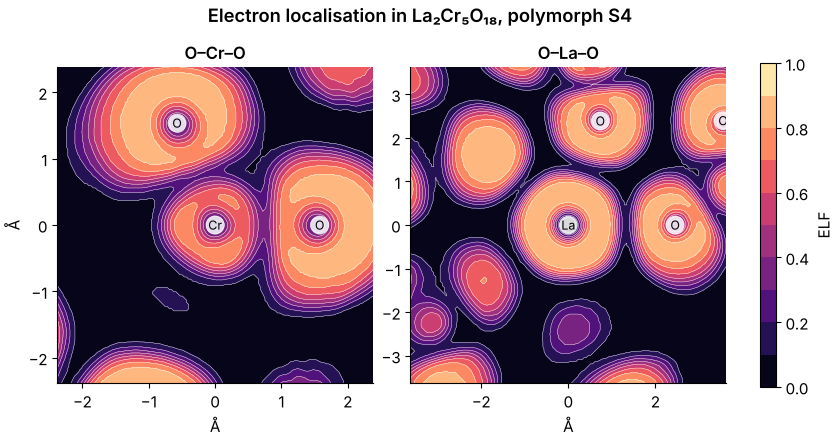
The electron localisation function of the valence electrons in planes through O–Cr–O and O–La–O. Atoms within 0.35 Å of a plane are labelled, and values inside their cores mean nothing. Any specks or ragged edges where the density is low are numerical noise.

VASP averages an electron's electrostatic energy in the smooth density over a small sphere round each nucleus. Between atoms of one element, a lower energy tends to bind the core electrons more tightly. It isn't a core level, which also feels exchange and correlation, and the true shape of the atom's own shells inside its sphere. So calculated core levels can split by more or less. These are VASP's values in eV, with the atoms in order of atomic number.

```
 average (electrostatic) potential at core
       1-121.9572       2-121.9062       3-121.4957       4-121.9553       5-121.9683
       6-121.9109       7-121.8678       8-121.5956       9-122.0731      10-122.0324
      11-121.9827      12-121.9610      13-121.5092      14-122.3403      15-121.9350
      16-121.8796      17-122.3187      18-121.5258      19-121.9525      20-121.9055
      21-121.5044      22-121.9286      23-121.9478      24-121.9230      25-121.8648
      26-121.5576      27-121.9392      28-121.9090      29-122.0295      30-121.9783
      31-121.5184      32-122.2817      33-121.9504      34-121.9353      35-122.2523
      36-121.5985      37-103.6642      38-103.5960      39-103.7072      40-103.6262
      41-103.2000      42-103.6595      43-103.6472      44-103.6316      45-103.6159
      46-103.2140      47-134.6010      48-134.6563      49-134.6646      50-134.7520
```

| Site | Energy at the core (eV) | Below the element's mean (eV) | Madelung potential of the Bader charges (V) | Of the nominal charges (V) |
| --- | --- | --- | --- | --- |
| La1 | -134.601 | -0.07 | -19.41 | -31.15 |
| La2 | -134.656 | -0.01 | -19.42 | -31.68 |
| La3 | -134.665 | 0.00 | -19.56 | -31.96 |
| La4 | -134.752 | +0.08 | -19.40 | -31.33 |
| Cr1 | -103.664 | +0.11 | -24.47 | -62.37 |
| Cr2 | -103.596 | +0.04 | -24.65 | -62.63 |
| Cr3 | -103.707 | +0.15 | -24.33 | -62.10 |
| Cr4 | -103.626 | +0.07 | -24.38 | -62.07 |
| Cr5 | -103.200 | -0.36 | -24.13 | -63.83 |
| Cr6 | -103.659 | +0.10 | -24.46 | -62.09 |
| Cr7 | -103.647 | +0.09 | -24.40 | -62.16 |
| Cr8 | -103.632 | +0.08 | -24.52 | -62.14 |
| Cr9 | -103.616 | +0.06 | -24.43 | -62.29 |
| Cr10 | -103.214 | -0.34 | -23.97 | -63.83 |
| O1 | -121.957 | +0.06 | +11.80 | +28.91 |
| O2 | -121.906 | +0.01 | +11.47 | +28.32 |
| O3 | -121.496 | -0.40 | +12.31 | +26.92 |
| O4 | -121.955 | +0.06 | +11.75 | +29.16 |
| O5 | -121.968 | +0.07 | +11.09 | +27.94 |
| O6 | -121.911 | +0.02 | +11.64 | +28.57 |
| O7 | -121.868 | -0.03 | +11.56 | +28.75 |
| O8 | -121.596 | -0.30 | +8.75 | +28.12 |
| O9 | -122.073 | +0.18 | +10.98 | +27.20 |
| O10 | -122.032 | +0.14 | +11.06 | +27.84 |
| O11 | -121.983 | +0.09 | +11.21 | +27.52 |
| O12 | -121.961 | +0.07 | +11.12 | +27.45 |
| O13 | -121.509 | -0.39 | +13.65 | +27.27 |
| O14 | -122.340 | +0.45 | +13.32 | +37.48 |
| O15 | -121.935 | +0.04 | +11.55 | +28.36 |
| O16 | -121.880 | -0.01 | +11.63 | +28.63 |
| O17 | -122.319 | +0.42 | +13.59 | +38.15 |
| O18 | -121.526 | -0.37 | +14.01 | +27.48 |
| O19 | -121.953 | +0.06 | +11.54 | +28.89 |
| O20 | -121.906 | +0.01 | +11.35 | +28.67 |
| O21 | -121.504 | -0.39 | +13.84 | +27.42 |
| O22 | -121.929 | +0.03 | +10.96 | +27.85 |
| O23 | -121.948 | +0.05 | +11.54 | +28.44 |
| O24 | -121.923 | +0.03 | +11.22 | +27.87 |
| O25 | -121.865 | -0.03 | +11.20 | +28.04 |
| O26 | -121.558 | -0.34 | +12.03 | +26.57 |
| O27 | -121.939 | +0.04 | +11.50 | +28.29 |
| O28 | -121.909 | +0.01 | +10.62 | +26.62 |
| O29 | -122.029 | +0.14 | +10.84 | +27.49 |
| O30 | -121.978 | +0.08 | +11.19 | +27.45 |
| O31 | -121.518 | -0.38 | +13.87 | +27.41 |
| O32 | -122.282 | +0.39 | +13.61 | +38.22 |
| O33 | -121.950 | +0.06 | +11.59 | +28.82 |
| O34 | -121.935 | +0.04 | +11.30 | +27.92 |
| O35 | -122.252 | +0.36 | +13.36 | +37.65 |
| O36 | -121.599 | -0.30 | +8.98 | +28.01 |

The Madelung potentials are Ewald sums over point charges at the other nuclei. A higher one binds electrons more tightly, but it leaves out the atom's own charge and the shapes of its neighbours, so it need not follow small shifts. Their energy, E = ½ Σ qV, is -10.73 eV per atom with the Bader charges and -62.23 with the nominal ones.

## Thermal expansion and heat capacity of polymorph S4

The phonons here are calculated in the learned interatomic potential that was used for the structure search.

A harmonic crystal doesn't expand. A real one does because its frequencies change with strain, so that straining it can lower the phonons' free energy at the cost of some elastic energy. Two routes are taken. The first expands to first order about the static structure, which gives every direction. The second finds the least of the free energy over several volumes, which also gives the bulk modulus against temperature, but it keeps the static shape of the cell at each volume. Neither includes the change of frequency that the phonons' own amplitudes bring.

### Polymorph S4

The structure (P1, 50 atoms) was taken from DFT and relaxed again in the learned potential, since phonons need a structure at rest in the forces that are used. Its volume went from 15.222 to 15.461 Å³ per atom, a change of 1.6%, and the furthest that an atom moved within the cell was 0.144 Å. The conventional cell is then a = 8.979, b = 8.969 and c = 10.527 Å, with α = 72.3°, β = 73.3° and γ = 87.3°.

The force constants come from moving each of the 50 atoms of the primitive cell by ±0.02 Å along three axes, in a supercell of 3000 atoms whose shortest repeat is 38.2 Å. On a mesh of 8×8×6 wave vectors, which avoids Γ, the frequencies reach 31.21 THz and average 11.98 THz. The lowest is 0.21 THz, so none is imaginary.

The mesh's modes are spread as follows, per atom of the crystal. Each mode is divided among the elements by their shares of its kinetic energy.

| Frequency (THz) | All | O | Cr | La |
| --- | --- | --- | --- | --- |
| 0.00 to 1.04 | 0.0218 | 0.0091 | 0.0064 | 0.0063 |
| 1.04 to 2.08 | 0.1969 | 0.1048 | 0.0498 | 0.0422 |
| 2.08 to 3.12 | 0.2596 | 0.1482 | 0.0601 | 0.0513 |
| 3.12 to 4.16 | 0.2971 | 0.1860 | 0.0601 | 0.0510 |
| 4.16 to 5.20 | 0.2275 | 0.1373 | 0.0406 | 0.0496 |
| 5.20 to 6.24 | 0.1317 | 0.0879 | 0.0204 | 0.0234 |
| 6.24 to 7.28 | 0.1237 | 0.0969 | 0.0191 | 0.0077 |
| 7.28 to 8.32 | 0.1545 | 0.1237 | 0.0256 | 0.0052 |
| 8.32 to 9.36 | 0.0273 | 0.0208 | 0.0060 | 0.0005 |
| 9.36 to 10.40 | 0.1212 | 0.1136 | 0.0072 | 0.0005 |
| 10.40 to 11.44 | 0.4367 | 0.3712 | 0.0646 | 0.0009 |
| 11.44 to 12.48 | 0.1621 | 0.1367 | 0.0248 | 0.0006 |
| 12.48 to 13.52 | 0.0271 | 0.0228 | 0.0041 | 0.0002 |
| 13.52 to 14.57 | 0.0129 | 0.0107 | 0.0021 | 0.0001 |
| 16.65 to 17.69 | 0.0800 | 0.0445 | 0.0354 | 0.0001 |
| 21.85 to 22.89 | 0.0157 | 0.0120 | 0.0038 | 0.0000 |
| 22.89 to 23.93 | 0.0642 | 0.0467 | 0.0174 | 0.0001 |
| 23.93 to 24.97 | 0.0573 | 0.0443 | 0.0128 | 0.0001 |
| 24.97 to 26.01 | 0.0215 | 0.0178 | 0.0037 | 0.0000 |
| 26.01 to 27.05 | 0.0014 | 0.0011 | 0.0003 | 0.0000 |
| 27.05 to 28.09 | 0.1722 | 0.1400 | 0.0321 | 0.0001 |
| 28.09 to 29.13 | 0.2315 | 0.1706 | 0.0608 | 0.0001 |
| 29.13 to 30.17 | 0.0608 | 0.0455 | 0.0153 | 0.0000 |
| 30.17 to 31.21 | 0.0955 | 0.0678 | 0.0277 | 0.0000 |

#### Heat capacity and entropy

With x = hν/kT, a mode adds k·x²eˣ/(eˣ − 1)² to the heat capacity, k[x/(eˣ − 1) − ln(1 − e⁻ˣ)] to the entropy, and hν/2 + kT ln(1 − e⁻ˣ) to the free energy. These are averaged over the mesh, and given per atom. The mean square frequency is 235.31 THz², which corresponds to a Debye temperature of (h/k)·√(5⟨ν²⟩/3) = 950 K.

| T (K) | Free energy (meV) | Energy (meV) | Entropy (k) | Cv (k) | Cv (J/(g K)) |
| --- | --- | --- | --- | --- | --- |
| 0 | 74.29 | 74.29 | 0.0000 | 0.0000 | 0.0000 |
| 30 | 74.21 | 74.50 | 0.1106 | 0.2506 | 0.0631 |
| 40 | 74.08 | 74.78 | 0.2033 | 0.4009 | 0.1009 |
| 50 | 73.86 | 75.19 | 0.3083 | 0.5443 | 0.1370 |
| 75 | 72.89 | 76.71 | 0.5902 | 0.8572 | 0.2158 |
| 100 | 71.31 | 78.84 | 0.8738 | 1.1199 | 0.2819 |
| 125 | 69.13 | 81.50 | 1.1481 | 1.3395 | 0.3372 |
| 150 | 66.38 | 84.59 | 1.4089 | 1.5210 | 0.3829 |
| 200 | 59.26 | 91.78 | 1.8870 | 1.8013 | 0.4534 |
| 250 | 50.19 | 100.01 | 2.3126 | 2.0131 | 0.5067 |
| 300 | 39.39 | 109.06 | 2.6951 | 2.1812 | 0.5490 |
| 350 | 27.02 | 118.76 | 3.0418 | 2.3163 | 0.5831 |
| 400 | 13.22 | 128.99 | 3.3585 | 2.4252 | 0.6105 |
| 450 | −1.89 | 139.63 | 3.6494 | 2.5129 | 0.6325 |
| 500 | −18.20 | 150.62 | 3.9180 | 2.5839 | 0.6504 |
| 600 | −54.08 | 173.36 | 4.3990 | 2.6889 | 0.6768 |
| 700 | −93.84 | 196.86 | 4.8192 | 2.7603 | 0.6948 |
| 800 | −137.00 | 220.88 | 5.1912 | 2.8106 | 0.7075 |
| 900 | −183.19 | 245.26 | 5.5245 | 2.8469 | 0.7166 |
| 1000 | −232.12 | 269.92 | 5.8259 | 2.8740 | 0.7234 |

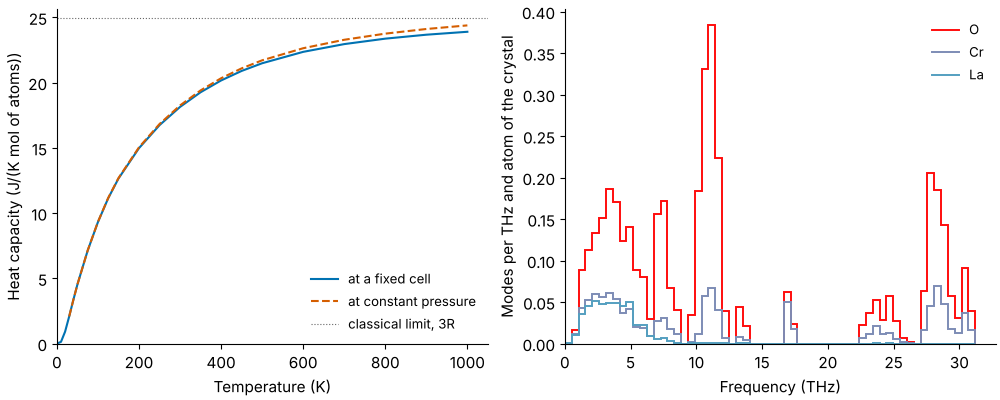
The lattice's heat capacity in S4 (left), and the density of the phonons from which it comes, divided among the elements by their shares of each mode's kinetic energy (right).

#### Stiffness

The cell was strained by ±0.6% in each of the six Voigt directions, with shears as engineering strains, and its atoms were relaxed each time. x, y and z are the Cartesian axes in which the conventional cell's unit vectors are a = (−0.047, −0.999, 0.000), b = (−1.000, 0.000, 0.000), c = (−0.303, −0.273, −0.913). Stresses are in GPa, and positive in tension.

| Strain | xx | yy | zz | yz | xz | xy | Energy (meV/atom) | Largest shift (Å) |
| --- | --- | --- | --- | --- | --- | --- | --- | --- |
| +xx | 0.392 | 0.185 | 0.119 | −0.059 | 0.008 | 0.016 | 0.114 | 0.040 |
| −xx | −0.398 | −0.195 | −0.127 | 0.059 | −0.009 | −0.016 | 0.115 | 0.039 |
| +yy | 0.189 | 0.342 | 0.095 | −0.027 | −0.023 | 0.010 | 0.099 | 0.041 |
| −yy | −0.189 | −0.335 | −0.100 | 0.029 | 0.019 | −0.009 | 0.097 | 0.041 |
| +zz | 0.120 | 0.095 | 0.273 | −0.025 | −0.023 | −0.014 | 0.079 | 0.029 |
| −zz | −0.126 | −0.100 | −0.271 | 0.028 | 0.029 | 0.015 | 0.079 | 0.032 |
| +yz | −0.060 | −0.028 | −0.027 | 0.148 | −0.010 | −0.030 | 0.043 | 0.020 |
| −yz | 0.059 | 0.027 | 0.026 | −0.147 | 0.011 | 0.030 | 0.043 | 0.020 |
| +xz | 0.009 | −0.020 | −0.025 | −0.010 | 0.131 | −0.045 | 0.038 | 0.023 |
| −xz | −0.009 | 0.021 | 0.026 | 0.010 | −0.130 | 0.044 | 0.038 | 0.023 |
| +xy | 0.016 | 0.009 | −0.014 | −0.030 | −0.044 | 0.139 | 0.041 | 0.017 |
| −xy | −0.017 | −0.010 | 0.015 | 0.031 | 0.045 | −0.140 | 0.041 | 0.018 |

Each column of the stiffness is the difference between two such stresses over 0.012. So C₁₁ = (0.392 − (−0.398))/0.012 = 65.9 GPa. Making the matrix symmetric and giving it the relaxed structure's symmetry changes no entry by more than 0.1 GPa.

| C (GPa) | xx | yy | zz | yz | xz | xy |
| --- | --- | --- | --- | --- | --- | --- |
| xx | 65.9 | 31.6 | 20.5 | −9.9 | 1.4 | 2.7 |
| yy | 31.6 | 56.4 | 16.2 | −4.6 | −3.4 | 1.6 |
| zz | 20.5 | 16.2 | 45.3 | −4.4 | −4.3 | −2.5 |
| yz | −9.9 | −4.6 | −4.4 | 24.6 | −1.7 | −5.0 |
| xz | 1.4 | −3.4 | −4.3 | −1.7 | 21.8 | −7.4 |
| xy | 2.7 | 1.6 | −2.5 | −5.0 | −7.4 | 23.2 |

Its least eigenvalue is 11.8 GPa, so it resists every strain. Its inverse is the compliance S, and one over the sum of S's upper left nine entries is the static bulk modulus under even pressure, 29.7 GPa.

#### Grüneisen parameters

The force constants were calculated again in each of the twelve strained cells. A mode with eigenvector e and angular frequency ω then has γᵢ = −⟨e|∂D/∂εᵢ|e⟩/(2ω²) = −∂ln ω/∂εᵢ, where D is the dynamical matrix, and its volume parameter is the mean of γ along x, y and z. The optical modes at Γ are these. Modes within 0.005 THz share their mean. No separate long-range electric term is added to the phonons, so the splitting of longitudinal from transverse optical modes is missing at Γ and rough near it.

| Mode | THz | Mostly | γ xx | γ yy | γ zz | γ volume |
| --- | --- | --- | --- | --- | --- | --- |
| 4 | 1.12 | O 74% | −1.55 | −0.76 | −2.21 | −1.51 |
| 5 | 1.18 | O 61% | −0.58 | −2.71 | −4.19 | −2.49 |
| 6 | 1.37 | O 60% | 0.86 | 1.52 | −0.38 | 0.67 |
| 7 | 1.53 | O 40% | −1.49 | −3.80 | 1.12 | −1.39 |
| 8 | 1.70 | O 62% | 2.12 | 4.57 | 2.66 | 3.11 |
| 9 | 1.86 | O 50% | 2.15 | 0.68 | 0.21 | 1.01 |
| 10 | 1.89 | O 59% | 0.20 | 0.00 | 0.46 | 0.22 |
| 11 | 2.07 | O 56% | −0.55 | −2.08 | 1.30 | −0.45 |
| 12 | 2.17 | O 63% | 0.64 | 0.21 | 1.48 | 0.78 |
| 13 | 2.24 | O 58% | −0.15 | −0.34 | 0.90 | 0.13 |
| 14 | 2.32 | O 63% | −0.48 | 0.17 | 0.01 | −0.10 |
| 15 | 2.46 | O 52% | 0.66 | 0.46 | 0.80 | 0.64 |
| 16 | 2.53 | O 51% | −0.07 | 0.38 | 0.32 | 0.21 |
| 17 | 2.60 | O 57% | 0.29 | 0.52 | 1.32 | 0.71 |
| 18 | 2.73 | O 54% | 1.04 | 0.79 | 0.92 | 0.92 |
| 19 | 2.81 | O 56% | 0.54 | 0.57 | 0.88 | 0.67 |
| 20 | 2.89 | O 61% | 0.56 | 1.51 | 0.90 | 0.99 |
| 21 | 2.94 | O 64% | −0.08 | 0.81 | 0.52 | 0.41 |
| 22 | 2.99 | O 54% | 1.13 | 0.68 | 1.04 | 0.95 |
| 23 | 3.00 | O 71% | 0.28 | 0.48 | 0.57 | 0.44 |
| 24 | 3.16 | O 57% | 1.52 | 0.73 | 1.24 | 1.16 |
| 25 | 3.21 | O 66% | 0.86 | 0.35 | 0.86 | 0.69 |
| 26 | 3.26 | O 50% | 0.42 | 1.12 | 0.73 | 0.76 |
| 27 | 3.35 | O 56% | 0.24 | 0.28 | 1.08 | 0.53 |
| 28 | 3.39 | O 57% | 0.69 | 1.13 | 0.63 | 0.82 |
| 29 | 3.41 | O 63% | 0.92 | 0.59 | 0.90 | 0.81 |
| 30 | 3.48 | O 56% | 0.74 | 1.09 | 0.40 | 0.75 |
| 31 | 3.61 | O 59% | 1.66 | 1.30 | 1.70 | 1.55 |
| 32 | 3.63 | O 70% | 1.49 | 1.43 | 1.26 | 1.39 |
| 33 | 3.70 | O 62% | 0.93 | 0.52 | 1.55 | 1.00 |
| 34 | 3.75 | O 69% | −0.19 | 0.81 | 1.63 | 0.75 |
| 35 | 3.81 | O 59% | 0.59 | 1.00 | 1.53 | 1.04 |
| 36 | 3.91 | O 67% | 0.03 | 0.18 | 1.40 | 0.54 |
| 37 | 3.97 | O 50% | 1.21 | 1.29 | 1.35 | 1.28 |
| 38 | 4.01 | O 63% | 1.06 | 1.90 | 1.71 | 1.56 |
| 39 | 4.11 | O 65% | 1.30 | 0.85 | 0.86 | 1.00 |
| 40 | 4.13 | O 53% | 1.64 | 1.61 | 1.35 | 1.54 |
| 41 | 4.30 | O 71% | 1.90 | 1.52 | 1.53 | 1.65 |
| 42 | 4.32 | O 65% | 1.55 | 1.03 | 1.75 | 1.44 |
| 43 | 4.42 | O 60% | 2.15 | 2.26 | 1.35 | 1.92 |
| 44 | 4.54 | O 58% | 1.17 | 1.37 | 1.94 | 1.49 |
| 45 | 4.70 | O 63% | 2.01 | 1.84 | 0.90 | 1.58 |
| 46 | 4.81 | O 53% | 0.73 | 1.19 | 1.51 | 1.14 |
| 47 | 4.90 | O 49% | 2.04 | 1.70 | 1.55 | 1.76 |
| 48 | 4.98 | O 55% | 1.21 | 1.08 | 1.44 | 1.24 |
| 49 | 5.08 | O 62% | 1.78 | 1.31 | 0.81 | 1.30 |
| 50 | 5.13 | O 55% | 1.56 | 1.36 | 1.58 | 1.50 |
| 51 | 5.21 | O 60% | 1.86 | 2.32 | 1.36 | 1.84 |
| 52 | 5.28 | O 70% | 1.29 | 1.56 | 1.78 | 1.54 |
| 53 | 5.37 | O 74% | 1.48 | 1.75 | 1.42 | 1.55 |
| 54 | 5.60 | O 80% | 1.29 | 1.40 | 1.19 | 1.29 |
| 55 | 5.68 | O 72% | 1.24 | 1.43 | 1.74 | 1.47 |
| 56 | 5.80 | O 74% | 1.73 | 1.51 | 1.81 | 1.68 |
| 57 | 6.02 | O 63% | 1.11 | 1.42 | 1.17 | 1.23 |
| 58 | 6.35 | O 65% | 1.35 | 1.26 | 0.72 | 1.11 |
| 59 | 7.03 | O 82% | 0.85 | 0.51 | 0.75 | 0.70 |
| 60 | 7.07 | O 81% | 0.64 | 0.64 | 0.54 | 0.61 |
| 61 | 7.16 | O 82% | 0.59 | 0.50 | 0.53 | 0.54 |
| 62 | 7.17 | O 85% | 0.39 | 0.21 | −0.20 | 0.13 |
| 63 | 7.25 | O 85% | 0.80 | 0.46 | 0.02 | 0.43 |
| 64 | 7.29 | O 85% | 0.33 | 0.39 | −0.17 | 0.18 |
| 65 | 7.32 | O 81% | 0.68 | 0.62 | 0.31 | 0.54 |
| 66 | 7.38 | O 84% | 0.63 | 0.46 | −0.11 | 0.33 |
| 67 | 7.41 | O 84% | 0.44 | 0.55 | −0.07 | 0.31 |
| 68 | 7.62 | O 75% | 0.64 | 0.46 | −0.18 | 0.31 |
| 69 | 7.70 | O 82% | 0.95 | 0.82 | 1.17 | 0.98 |
| 70 | 7.89 | O 81% | 0.85 | 0.84 | 0.60 | 0.76 |
| 71 | 8.55 | O 76% | 0.25 | 0.32 | 0.01 | 0.19 |
| 72 | 8.71 | O 75% | 0.59 | 0.44 | 0.11 | 0.38 |
| 73 | 9.81 | O 93% | 0.20 | 0.16 | 0.18 | 0.18 |
| 74 | 9.96 | O 96% | 0.15 | 0.27 | 0.09 | 0.17 |
| 75 | 9.99 | O 95% | 0.14 | 0.08 | 0.04 | 0.09 |
| 76 | 10.12 | O 95% | 0.50 | 0.30 | 0.30 | 0.37 |
| 77 | 10.17 | O 92% | 0.43 | 0.31 | 0.34 | 0.36 |
| 78 | 10.34 | O 94% | 0.45 | 0.58 | 0.60 | 0.54 |
| 79 | 10.40 | O 87% | 0.31 | 0.22 | 0.10 | 0.21 |
| 80 | 10.46 | O 86% | 0.17 | 0.11 | −0.04 | 0.08 |
| 81 | 10.59 | O 87% | 0.06 | −0.02 | 0.09 | 0.05 |
| 82 | 10.62 | O 87% | 0.15 | 0.15 | 0.26 | 0.19 |
| 83 | 10.66 | O 78% | 0.12 | 0.10 | 0.17 | 0.13 |
| 84 | 10.69 | O 85% | 0.14 | 0.15 | −0.08 | 0.07 |
| 85 | 10.78 | O 88% | 0.03 | −0.07 | 0.10 | 0.02 |
| 86 | 10.82 | O 87% | 0.13 | 0.15 | 0.29 | 0.19 |
| 87 | 10.84 | O 76% | −0.02 | 0.04 | 0.05 | 0.02 |
| 88 | 10.89 | O 85% | 0.22 | 0.05 | −0.05 | 0.07 |
| 89 | 10.92 | O 86% | 0.09 | 0.34 | 0.55 | 0.33 |
| 90 | 10.96 | O 83% | 0.09 | 0.22 | 0.29 | 0.20 |
| 91 | 11.02 | O 83% | 0.09 | −0.07 | 0.22 | 0.08 |
| 92 | 11.04 | O 86% | −0.05 | −0.02 | 0.31 | 0.08 |
| 93 | 11.08 | O 85% | 0.13 | 0.04 | 0.31 | 0.16 |
| 94 | 11.17 | O 83% | −0.03 | 0.01 | 0.36 | 0.11 |
| 95 | 11.22 | O 86% | 0.26 | 0.33 | 0.22 | 0.27 |
| 96 | 11.28 | O 83% | 0.34 | 0.25 | 0.45 | 0.35 |
| 97 | 11.32 | O 86% | 0.24 | 0.16 | 0.48 | 0.30 |
| 98 | 11.35 | O 85% | 0.28 | 0.33 | 0.46 | 0.36 |
| 99 | 11.40 | O 85% | 0.19 | 0.28 | 0.37 | 0.28 |
| 100 | 11.41 | O 89% | 0.25 | 0.40 | 0.68 | 0.45 |
| 101 | 11.43 | O 87% | 0.23 | 0.16 | 0.46 | 0.28 |
| 102 | 11.46 | O 84% | 0.08 | 0.31 | 0.51 | 0.30 |
| 103 | 11.51 | O 85% | 0.12 | 0.24 | 0.49 | 0.29 |
| 104 | 11.58 | O 85% | 0.21 | 0.03 | 0.37 | 0.20 |
| 105 | 11.71 | O 86% | 0.22 | 0.19 | 0.37 | 0.26 |
| 106 | 11.78 | O 84% | 0.52 | 0.41 | 0.24 | 0.39 |
| 107 | 11.96 | O 87% | 0.43 | 0.23 | 0.99 | 0.55 |
| 108 | 12.17 | O 79% | 0.59 | 0.49 | 0.58 | 0.55 |
| 109 | 13.08 | O 84% | 0.75 | 0.60 | 0.70 | 0.68 |
| 110 | 13.60 | O 83% | 0.70 | 0.59 | 0.78 | 0.69 |
| 111 | 16.83 | O 54% | 1.13 | 0.78 | 0.42 | 0.78 |
| 112 | 17.02 | O 55% | 1.08 | 0.73 | 0.26 | 0.69 |
| 113 | 17.11 | O 56% | 1.13 | 0.95 | 0.60 | 0.89 |
| 114 | 17.31 | O 57% | 1.00 | 0.94 | 0.45 | 0.80 |
| 115 | 22.71 | O 76% | 0.02 | 0.11 | −0.02 | 0.04 |
| 116 | 23.25 | O 76% | −0.05 | 0.03 | −0.03 | −0.02 |
| 117 | 23.37 | O 74% | 0.04 | 0.10 | 0.02 | 0.05 |
| 118 | 23.78 | O 69% | 0.27 | 0.16 | −0.02 | 0.14 |
| 119 | 24.20 | O 72% | −0.07 | 0.00 | 0.02 | −0.02 |
| 120 | 24.28 | O 70% | 0.07 | 0.05 | 0.10 | 0.07 |
| 121 | 24.81 | O 85% | 0.20 | 0.23 | 0.01 | 0.15 |
| 122 | 25.00 | O 86% | 0.34 | 0.26 | 0.18 | 0.26 |
| 123 | 27.19 | O 75% | 0.25 | 0.20 | 0.03 | 0.16 |
| 124 | 27.47 | O 85% | 0.18 | 0.13 | 0.09 | 0.14 |
| 125 | 27.53 | O 78% | 0.25 | 0.16 | 0.17 | 0.19 |
| 126 | 27.61 | O 90% | 0.14 | 0.10 | 0.05 | 0.10 |
| 127 | 27.68 | O 89% | 0.09 | 0.05 | 0.09 | 0.08 |
| 128 | 27.80 | O 95% | 0.06 | 0.05 | 0.11 | 0.07 |
| 129 | 27.85 | O 68% | 0.16 | 0.11 | 0.19 | 0.15 |
| 130 | 28.02 | O 77% | 0.20 | 0.20 | 0.14 | 0.18 |
| 131 | 28.09 | O 71% | 0.20 | 0.22 | 0.20 | 0.21 |
| 132 | 28.15 | O 73% | 0.23 | 0.16 | 0.19 | 0.19 |
| 133 | 28.21 | O 70% | 0.20 | 0.19 | 0.18 | 0.19 |
| 134 | 28.24 | O 76% | 0.19 | 0.21 | 0.12 | 0.17 |
| 135 | 28.35 | O 70% | 0.18 | 0.19 | 0.13 | 0.17 |
| 136 | 28.56 | O 71% | 0.23 | 0.23 | 0.16 | 0.21 |
| 137 | 28.59 | O 72% | 0.30 | 0.24 | 0.14 | 0.22 |
| 138 | 28.62 | O 76% | 0.13 | 0.14 | 0.13 | 0.13 |
| 139 | 28.67 | O 72% | 0.20 | 0.12 | 0.16 | 0.16 |
| 140 | 28.78 | O 72% | 0.25 | 0.20 | 0.12 | 0.19 |
| 141 | 28.81 | O 80% | 0.21 | 0.15 | 0.11 | 0.16 |
| 142 | 28.92 | O 71% | 0.30 | 0.28 | 0.17 | 0.25 |
| 143 | 29.07 | O 77% | 0.29 | 0.15 | 0.12 | 0.19 |
| 144 | 29.19 | O 81% | 0.22 | 0.08 | 0.11 | 0.14 |
| 145 | 29.24 | O 74% | 0.21 | 0.19 | 0.09 | 0.16 |
| 146 | 30.20 | O 72% | 0.12 | 0.09 | 0.02 | 0.08 |
| 147 | 30.32 | O 71% | 0.13 | 0.12 | 0.10 | 0.11 |
| 148 | 30.36 | O 71% | 0.17 | 0.12 | 0.11 | 0.13 |
| 149 | 30.55 | O 71% | 0.16 | 0.10 | 0.09 | 0.12 |
| 150 | 30.81 | O 71% | 0.20 | 0.16 | 0.06 | 0.14 |

Over the whole mesh, with the branches numbered by frequency at each wave vector:

| Branch | Range (THz) | Mean γ | Its standard deviation | Heat capacity at 300 K (k) | Mostly |
| --- | --- | --- | --- | --- | --- |
| 1 | 0.21 to 1.31 | −1.84 | 1.52 | 0.998 | O 45% |
| 2 | 0.29 to 1.37 | −0.54 | 0.78 | 0.998 | O 46% |
| 3 | 0.40 to 1.45 | −0.57 | 0.95 | 0.997 | O 53% |
| 4 | 1.12 to 1.55 | −0.48 | 0.77 | 0.996 | O 55% |
| 5 | 1.21 to 1.62 | −0.57 | 0.72 | 0.995 | O 53% |
| 6 | 1.37 to 1.74 | −0.28 | 0.79 | 0.995 | O 52% |
| 7 | 1.50 to 1.83 | −0.34 | 0.69 | 0.994 | O 52% |
| 8 | 1.61 to 1.91 | 0.00 | 0.75 | 0.993 | O 53% |
| 9 | 1.71 to 1.96 | 0.03 | 0.50 | 0.993 | O 54% |
| 10 | 1.85 to 2.05 | 0.11 | 0.48 | 0.992 | O 55% |
| 11 | 1.95 to 2.13 | 0.38 | 0.39 | 0.991 | O 55% |
| 12 | 2.02 to 2.23 | 0.35 | 0.34 | 0.990 | O 55% |
| 13 | 2.13 to 2.30 | 0.35 | 0.39 | 0.990 | O 55% |
| 14 | 2.18 to 2.39 | 0.32 | 0.40 | 0.989 | O 55% |
| 15 | 2.29 to 2.48 | 0.39 | 0.34 | 0.988 | O 54% |
| 16 | 2.36 to 2.57 | 0.49 | 0.32 | 0.987 | O 54% |
| 17 | 2.43 to 2.63 | 0.56 | 0.33 | 0.986 | O 55% |
| 18 | 2.52 to 2.76 | 0.66 | 0.30 | 0.985 | O 57% |
| 19 | 2.56 to 2.82 | 0.64 | 0.31 | 0.985 | O 59% |
| 20 | 2.64 to 2.87 | 0.69 | 0.30 | 0.984 | O 58% |
| 21 | 2.68 to 2.95 | 0.78 | 0.31 | 0.983 | O 60% |
| 22 | 2.76 to 3.01 | 0.79 | 0.29 | 0.982 | O 59% |
| 23 | 2.83 to 3.12 | 0.81 | 0.28 | 0.981 | O 61% |
| 24 | 2.95 to 3.19 | 0.78 | 0.26 | 0.980 | O 62% |
| 25 | 3.10 to 3.25 | 0.88 | 0.24 | 0.979 | O 61% |
| 26 | 3.17 to 3.31 | 0.93 | 0.28 | 0.978 | O 64% |
| 27 | 3.25 to 3.37 | 0.87 | 0.22 | 0.977 | O 63% |
| 28 | 3.30 to 3.45 | 0.85 | 0.23 | 0.976 | O 64% |
| 29 | 3.35 to 3.53 | 0.97 | 0.21 | 0.975 | O 63% |
| 30 | 3.43 to 3.58 | 1.07 | 0.24 | 0.974 | O 62% |
| 31 | 3.51 to 3.64 | 1.06 | 0.22 | 0.973 | O 63% |
| 32 | 3.56 to 3.69 | 1.08 | 0.23 | 0.972 | O 64% |
| 33 | 3.63 to 3.76 | 1.03 | 0.22 | 0.971 | O 64% |
| 34 | 3.70 to 3.83 | 1.08 | 0.22 | 0.970 | O 65% |
| 35 | 3.75 to 3.88 | 1.11 | 0.24 | 0.969 | O 62% |
| 36 | 3.82 to 3.98 | 1.14 | 0.19 | 0.968 | O 62% |
| 37 | 3.90 to 4.04 | 1.23 | 0.18 | 0.967 | O 61% |
| 38 | 3.98 to 4.12 | 1.29 | 0.20 | 0.966 | O 61% |
| 39 | 4.04 to 4.22 | 1.31 | 0.22 | 0.964 | O 60% |
| 40 | 4.14 to 4.34 | 1.42 | 0.18 | 0.963 | O 60% |
| 41 | 4.27 to 4.45 | 1.57 | 0.15 | 0.961 | O 61% |
| 42 | 4.33 to 4.53 | 1.57 | 0.15 | 0.959 | O 59% |
| 43 | 4.40 to 4.63 | 1.57 | 0.13 | 0.958 | O 60% |
| 44 | 4.52 to 4.70 | 1.48 | 0.14 | 0.956 | O 60% |
| 45 | 4.63 to 4.80 | 1.48 | 0.18 | 0.954 | O 61% |
| 46 | 4.72 to 4.88 | 1.49 | 0.21 | 0.952 | O 59% |
| 47 | 4.78 to 4.95 | 1.45 | 0.14 | 0.951 | O 59% |
| 48 | 4.88 to 5.02 | 1.39 | 0.14 | 0.949 | O 60% |
| 49 | 4.98 to 5.10 | 1.48 | 0.14 | 0.947 | O 61% |
| 50 | 5.05 to 5.23 | 1.52 | 0.15 | 0.946 | O 64% |
| 51 | 5.15 to 5.30 | 1.58 | 0.13 | 0.944 | O 66% |
| 52 | 5.25 to 5.48 | 1.52 | 0.15 | 0.941 | O 68% |
| 53 | 5.37 to 5.68 | 1.45 | 0.10 | 0.937 | O 65% |
| 54 | 5.60 to 5.81 | 1.38 | 0.10 | 0.933 | O 71% |
| 55 | 5.70 to 5.94 | 1.34 | 0.13 | 0.931 | O 68% |
| 56 | 5.83 to 6.20 | 1.36 | 0.16 | 0.927 | O 66% |
| 57 | 5.98 to 6.37 | 1.11 | 0.13 | 0.922 | O 59% |
| 58 | 6.29 to 6.63 | 1.07 | 0.07 | 0.916 | O 63% |
| 59 | 6.91 to 7.05 | 0.26 | 0.15 | 0.902 | O 84% |
| 60 | 7.01 to 7.14 | 0.48 | 0.25 | 0.900 | O 83% |
| 61 | 7.08 to 7.17 | 0.34 | 0.20 | 0.898 | O 83% |
| 62 | 7.14 to 7.25 | 0.71 | 0.25 | 0.897 | O 82% |
| 63 | 7.19 to 7.30 | 0.43 | 0.25 | 0.895 | O 82% |
| 64 | 7.28 to 7.36 | 0.42 | 0.19 | 0.893 | O 83% |
| 65 | 7.32 to 7.44 | 0.47 | 0.22 | 0.892 | O 83% |
| 66 | 7.39 to 7.61 | 0.60 | 0.34 | 0.889 | O 82% |
| 67 | 7.42 to 7.70 | 0.38 | 0.28 | 0.886 | O 82% |
| 68 | 7.58 to 7.84 | 0.55 | 0.26 | 0.882 | O 79% |
| 69 | 7.68 to 8.00 | 0.50 | 0.23 | 0.879 | O 77% |
| 70 | 7.80 to 8.15 | 0.63 | 0.15 | 0.875 | O 76% |
| 71 | 8.11 to 8.54 | 0.26 | 0.09 | 0.866 | O 75% |
| 72 | 8.30 to 8.69 | 0.40 | 0.06 | 0.860 | O 76% |
| 73 | 9.81 to 9.90 | 0.08 | 0.03 | 0.816 | O 93% |
| 74 | 9.91 to 9.99 | 0.12 | 0.04 | 0.813 | O 94% |
| 75 | 9.96 to 10.09 | 0.19 | 0.05 | 0.811 | O 94% |
| 76 | 10.07 to 10.17 | 0.30 | 0.03 | 0.808 | O 95% |
| 77 | 10.16 to 10.30 | 0.36 | 0.09 | 0.804 | O 93% |
| 78 | 10.32 to 10.42 | 0.51 | 0.05 | 0.800 | O 92% |
| 79 | 10.39 to 10.43 | 0.21 | 0.09 | 0.798 | O 87% |
| 80 | 10.44 to 10.48 | 0.09 | 0.07 | 0.796 | O 86% |
| 81 | 10.52 to 10.61 | 0.12 | 0.04 | 0.793 | O 83% |
| 82 | 10.58 to 10.68 | 0.14 | 0.06 | 0.791 | O 85% |
| 83 | 10.62 to 10.72 | 0.13 | 0.06 | 0.789 | O 85% |
| 84 | 10.69 to 10.77 | 0.10 | 0.04 | 0.787 | O 85% |
| 85 | 10.74 to 10.80 | 0.06 | 0.05 | 0.786 | O 84% |
| 86 | 10.77 to 10.84 | 0.11 | 0.05 | 0.784 | O 85% |
| 87 | 10.80 to 10.89 | 0.15 | 0.05 | 0.783 | O 85% |
| 88 | 10.85 to 10.93 | 0.16 | 0.06 | 0.781 | O 84% |
| 89 | 10.90 to 11.00 | 0.14 | 0.05 | 0.780 | O 84% |
| 90 | 10.95 to 11.03 | 0.17 | 0.06 | 0.778 | O 85% |
| 91 | 11.00 to 11.09 | 0.17 | 0.05 | 0.776 | O 85% |
| 92 | 11.04 to 11.11 | 0.14 | 0.05 | 0.775 | O 84% |
| 93 | 11.09 to 11.17 | 0.19 | 0.04 | 0.773 | O 85% |
| 94 | 11.14 to 11.20 | 0.20 | 0.05 | 0.771 | O 85% |
| 95 | 11.19 to 11.25 | 0.22 | 0.04 | 0.770 | O 85% |
| 96 | 11.22 to 11.29 | 0.24 | 0.05 | 0.769 | O 85% |
| 97 | 11.26 to 11.36 | 0.26 | 0.04 | 0.767 | O 86% |
| 98 | 11.34 to 11.40 | 0.28 | 0.04 | 0.765 | O 86% |
| 99 | 11.37 to 11.43 | 0.29 | 0.04 | 0.764 | O 86% |
| 100 | 11.39 to 11.48 | 0.29 | 0.04 | 0.762 | O 85% |
| 101 | 11.43 to 11.52 | 0.32 | 0.03 | 0.761 | O 86% |
| 102 | 11.47 to 11.56 | 0.32 | 0.03 | 0.759 | O 85% |
| 103 | 11.52 to 11.62 | 0.31 | 0.03 | 0.758 | O 84% |
| 104 | 11.58 to 11.66 | 0.31 | 0.04 | 0.756 | O 85% |
| 105 | 11.67 to 11.77 | 0.37 | 0.06 | 0.753 | O 84% |
| 106 | 11.76 to 11.88 | 0.42 | 0.04 | 0.749 | O 83% |
| 107 | 11.86 to 12.00 | 0.53 | 0.02 | 0.744 | O 84% |
| 108 | 11.98 to 12.17 | 0.55 | 0.02 | 0.740 | O 84% |
| 109 | 13.08 to 13.30 | 0.67 | 0.02 | 0.700 | O 84% |
| 110 | 13.39 to 13.65 | 0.72 | 0.02 | 0.686 | O 83% |
| 111 | 16.83 to 16.90 | 0.77 | 0.01 | 0.563 | O 54% |
| 112 | 17.00 to 17.03 | 0.69 | 0.01 | 0.558 | O 55% |
| 113 | 17.11 to 17.18 | 0.88 | 0.01 | 0.554 | O 56% |
| 114 | 17.28 to 17.31 | 0.81 | 0.00 | 0.548 | O 57% |
| 115 | 22.57 to 23.15 | 0.02 | 0.02 | 0.365 | O 76% |
| 116 | 22.70 to 23.52 | 0.01 | 0.03 | 0.355 | O 75% |
| 117 | 23.26 to 23.77 | 0.04 | 0.04 | 0.344 | O 73% |
| 118 | 23.70 to 24.03 | 0.11 | 0.05 | 0.336 | O 69% |
| 119 | 23.87 to 24.53 | 0.11 | 0.03 | 0.327 | O 70% |
| 120 | 24.24 to 24.81 | 0.12 | 0.04 | 0.313 | O 79% |
| 121 | 24.76 to 25.12 | 0.18 | 0.05 | 0.307 | O 83% |
| 122 | 24.98 to 26.24 | 0.12 | 0.10 | 0.295 | O 82% |
| 123 | 27.19 to 27.33 | 0.16 | 0.01 | 0.250 | O 75% |
| 124 | 27.47 to 27.55 | 0.14 | 0.04 | 0.243 | O 84% |
| 125 | 27.54 to 27.65 | 0.13 | 0.03 | 0.241 | O 85% |
| 126 | 27.61 to 27.73 | 0.08 | 0.03 | 0.240 | O 87% |
| 127 | 27.68 to 27.80 | 0.08 | 0.02 | 0.239 | O 87% |
| 128 | 27.80 to 27.85 | 0.09 | 0.02 | 0.237 | O 92% |
| 129 | 27.83 to 27.95 | 0.15 | 0.01 | 0.235 | O 73% |
| 130 | 27.97 to 28.08 | 0.19 | 0.01 | 0.232 | O 73% |
| 131 | 28.04 to 28.14 | 0.19 | 0.01 | 0.231 | O 73% |
| 132 | 28.10 to 28.23 | 0.18 | 0.01 | 0.230 | O 74% |
| 133 | 28.17 to 28.33 | 0.17 | 0.02 | 0.228 | O 72% |
| 134 | 28.26 to 28.40 | 0.19 | 0.01 | 0.226 | O 71% |
| 135 | 28.34 to 28.53 | 0.19 | 0.02 | 0.224 | O 72% |
| 136 | 28.40 to 28.58 | 0.19 | 0.03 | 0.222 | O 74% |
| 137 | 28.50 to 28.62 | 0.18 | 0.02 | 0.221 | O 74% |
| 138 | 28.58 to 28.69 | 0.18 | 0.03 | 0.219 | O 74% |
| 139 | 28.64 to 28.76 | 0.19 | 0.03 | 0.218 | O 74% |
| 140 | 28.75 to 28.85 | 0.20 | 0.02 | 0.216 | O 75% |
| 141 | 28.81 to 28.98 | 0.18 | 0.02 | 0.214 | O 75% |
| 142 | 28.89 to 29.13 | 0.19 | 0.03 | 0.212 | O 76% |
| 143 | 29.07 to 29.22 | 0.19 | 0.01 | 0.209 | O 79% |
| 144 | 29.14 to 29.31 | 0.17 | 0.02 | 0.208 | O 75% |
| 145 | 29.28 to 30.21 | 0.12 | 0.02 | 0.194 | O 71% |
| 146 | 30.13 to 30.31 | 0.09 | 0.01 | 0.189 | O 71% |
| 147 | 30.21 to 30.41 | 0.12 | 0.01 | 0.187 | O 71% |
| 148 | 30.34 to 30.54 | 0.13 | 0.01 | 0.185 | O 71% |
| 149 | 30.52 to 30.80 | 0.13 | 0.01 | 0.181 | O 71% |
| 150 | 30.76 to 31.21 | 0.13 | 0.01 | 0.176 | O 71% |

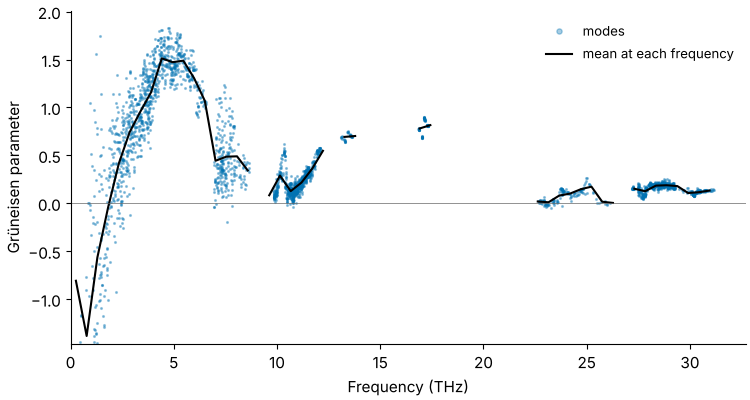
The volume Grüneisen parameters of 2,500 modes of S4 picked at random from the mesh, of which 14 lie outside the plot. A positive one softens as the crystal swells. Modes with a negative one hold 7.7% of the heat capacity at 300 K.

#### Expansion to first order

Warming at a fixed cell builds up a thermal pressure, positive in compression, whose slope with temperature is Σ c·γᵢ/V over the modes, where c is a mode's heat capacity. Letting the cell yield turns that into α = S·Σ c·γ/V. At 300 K, Cv = 2.1812 k per atom and V = 15.461 Å³ per atom, so Cv/V = 1.9477 MPa/K.

| Direction | γ, weighted by heat capacity | Thermal pressure's slope (MPa/K) | α (10⁻⁶/K) |
| --- | --- | --- | --- |
| xx | 0.531 | 1.034 | 5.20 |
| yy | 0.528 | 1.029 | 9.74 |
| zz | 0.612 | 1.193 | 19.88 |
| yz | −0.073 | −0.142 | −0.16 |
| xz | −0.039 | −0.076 | −1.38 |
| xy | −0.108 | −0.210 | −8.69 |

The first three add up to a volume coefficient of 34.8×10⁻⁶/K, and the shears are engineering strains. The tensor's principal values are 2.5, 12.4, 19.9×10⁻⁶/K. Zero-point motion alone swells the static cell by 0.76% in volume. The heat capacity at constant pressure adds T·V·α·C·α, which is 0.0138 k per atom at 300 K.

| T (K) | γ = αBV/Cv | α along a (10⁻⁶/K) | along b | along c | α volume | Volume over the static one (%) | Cp (J/(K mol of atoms)) |
| --- | --- | --- | --- | --- | --- | --- | --- |
| 30 | 0.054 | −0.68 | −0.29 | −0.98 | 0.41 | 0.761 | 2.084 |
| 40 | 0.291 | 0.01 | −0.13 | 0.68 | 3.52 | 0.763 | 3.334 |
| 50 | 0.431 | 0.98 | 0.21 | 2.53 | 7.06 | 0.768 | 4.527 |
| 75 | 0.575 | 3.33 | 1.29 | 6.43 | 14.85 | 0.796 | 7.134 |
| 100 | 0.604 | 5.04 | 2.22 | 9.19 | 20.37 | 0.840 | 9.326 |
| 125 | 0.602 | 6.22 | 2.93 | 11.20 | 24.27 | 0.896 | 11.162 |
| 150 | 0.592 | 7.06 | 3.47 | 12.69 | 27.10 | 0.961 | 12.683 |
| 200 | 0.569 | 8.16 | 4.25 | 14.67 | 30.87 | 1.107 | 15.038 |
| 250 | 0.548 | 8.85 | 4.80 | 15.87 | 33.23 | 1.267 | 16.825 |
| 300 | 0.530 | 9.32 | 5.20 | 16.63 | 34.82 | 1.438 | 18.250 |
| 350 | 0.516 | 9.66 | 5.51 | 17.15 | 35.96 | 1.615 | 19.401 |
| 400 | 0.504 | 9.91 | 5.75 | 17.51 | 36.80 | 1.797 | 20.334 |
| 450 | 0.495 | 10.10 | 5.94 | 17.78 | 37.44 | 1.982 | 21.090 |
| 500 | 0.488 | 10.25 | 6.09 | 17.98 | 37.93 | 2.171 | 21.707 |
| 600 | 0.477 | 10.46 | 6.30 | 18.26 | 38.62 | 2.554 | 22.634 |
| 700 | 0.470 | 10.60 | 6.45 | 18.43 | 39.08 | 2.943 | 23.282 |
| 800 | 0.465 | 10.70 | 6.55 | 18.55 | 39.39 | 3.335 | 23.753 |
| 900 | 0.462 | 10.76 | 6.62 | 18.63 | 39.61 | 3.730 | 24.108 |
| 1000 | 0.460 | 10.81 | 6.67 | 18.69 | 39.77 | 4.127 | 24.385 |

Under 30 K the mesh is too coarse for the few modes that count.

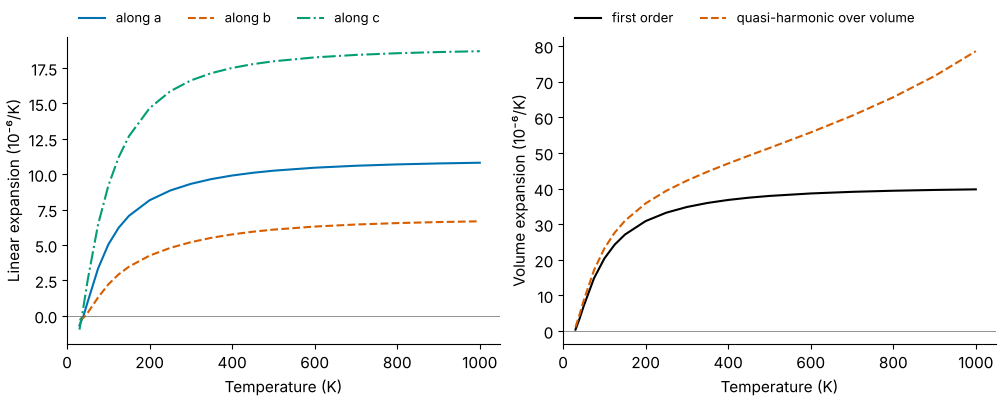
The coefficients of thermal expansion of S4, along the conventional cell's axes to first order (left) and of its volume (right). The quasi-harmonic curve ends where its least free energy leaves the volumes in the fit, or at 1,000 K.

#### The quasi-harmonic approximation over volume

At each of these volumes the cell's shape and the atoms were relaxed in the static potential, and the phonons were calculated again. Energies are in meV per atom, the static one being measured from the static minimum.

| Change (%) | Volume (Å³/atom) | Static energy | Static pressure (GPa) | Lowest mode (THz) | Mean (THz) | Phonons' free energy at 0 K | 300 K | 600 K | 900 K | In the fit |
| --- | --- | --- | --- | --- | --- | --- | --- | --- | --- | --- |
| −3.5 | 14.920 | 1.77 | 1.038 | 0.16 | 12.098 | 75.05 | 40.79 | −51.58 | −179.55 | yes |
| −2.0 | 15.152 | 0.58 | 0.602 | 0.20 | 12.045 | 74.72 | 40.18 | −52.67 | −181.14 | yes |
| −1.0 | 15.307 | 0.14 | 0.300 | 0.21 | 12.011 | 74.51 | 39.79 | −53.36 | −182.15 | yes |
| 0.0 | 15.461 | 0.00 | 0.000 | 0.22 | 11.976 | 74.29 | 39.39 | −54.08 | −183.19 | yes |
| 1.0 | 15.616 | 0.14 | −0.294 | 0.21 | 11.940 | 74.07 | 38.97 | −54.82 | −184.28 | yes |
| 2.0 | 15.771 | 0.57 | −0.582 | 0.21 | 11.905 | 73.85 | 38.54 | −55.60 | −185.41 | yes |
| 3.5 | 16.003 | 1.71 | −1.001 | 0.22 | 11.851 | 73.52 | 37.88 | −56.77 | −187.13 | yes |
| 5.0 | 16.234 | 3.46 | −1.408 | 0.21 | 11.796 | 73.18 | 37.15 | −58.09 | −189.06 | yes |
| 7.0 | 16.544 | 6.67 | −1.915 | 0.22 | 11.722 | 72.72 | 36.07 | −60.07 | −191.97 | yes |
| 9.5 | 16.930 | 11.85 | −2.485 | 0.22 | 11.633 | 72.16 | 34.65 | −62.69 | −195.83 | yes |

The static energy is fitted by a third-order Birch–Murnaghan curve, which gives the calculated pressures within 0.06 GPa, and the phonons' free energy by a parabola, which misses it at 300 K by at most 0.041 meV per atom. Their sum F is least at the equilibrium volume. There B = V·∂²F/∂V², α = (∂s/∂V)/B with s the entropy, and Cp = Cv + T·V·B·α².

| T (K) | Volume (Å³/atom) | B (GPa) | α volume (10⁻⁶/K) | The same to first order | Cp (J/(K mol of atoms)) |
| --- | --- | --- | --- | --- | --- |
| 0 | 15.5750 | 29.3 | 0.0 | 0.0 | 0.000 |
| 50 | 15.5760 | 29.1 | 8.6 | 7.1 | 4.560 |
| 75 | 15.5810 | 28.9 | 17.1 | 14.9 | 7.175 |
| 100 | 15.5891 | 28.7 | 23.2 | 20.4 | 9.367 |
| 125 | 15.5991 | 28.5 | 27.6 | 24.3 | 11.203 |
| 150 | 15.6107 | 28.3 | 31.0 | 27.1 | 12.724 |
| 200 | 15.6368 | 27.9 | 35.8 | 30.9 | 15.081 |
| 250 | 15.6664 | 27.4 | 39.4 | 33.2 | 16.873 |
| 300 | 15.6981 | 27.0 | 42.2 | 34.8 | 18.306 |
| 350 | 15.7323 | 26.5 | 44.7 | 36.0 | 19.468 |
| 400 | 15.7685 | 26.1 | 47.0 | 36.8 | 20.415 |
| 450 | 15.8066 | 25.6 | 49.2 | 37.4 | 21.190 |
| 500 | 15.8463 | 25.1 | 51.4 | 37.9 | 21.830 |
| 600 | 15.9318 | 24.1 | 55.8 | 38.6 | 22.816 |
| 700 | 16.0242 | 23.1 | 60.4 | 39.1 | 23.546 |
| 800 | 16.1257 | 22.0 | 65.6 | 39.4 | 24.129 |
| 900 | 16.2363 | 20.9 | 71.6 | 39.6 | 24.635 |
| 1000 | 16.3584 | 19.7 | 78.5 | 39.8 | 25.115 |

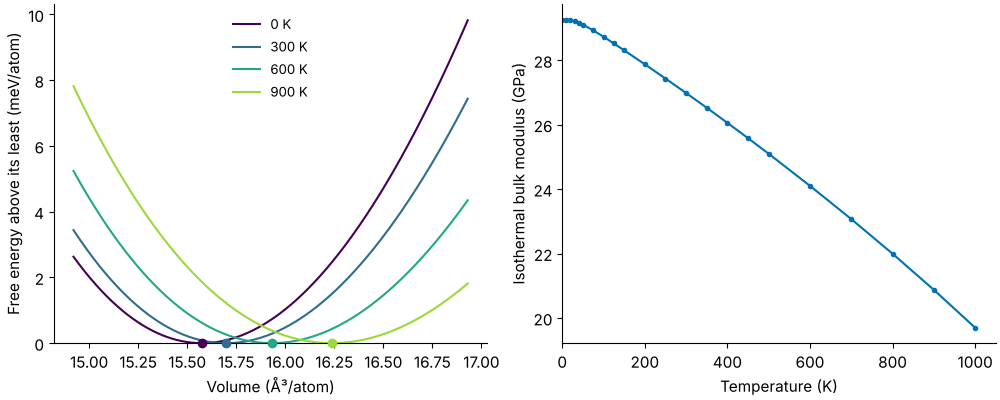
The fitted quasi-harmonic free energy of S4 against volume, each curve measured from its own lowest value, with a dot on each minimum that lies inside the range (left). The bulk modulus is the curvature at the minimum (right).

#### Error bars

The first-order calculation was repeated with a supercell of 1300 atoms, a mesh of 6×6×4 and strains of ±1.0%. Its lowest mode is 0.13 THz. At 300 K the two runs give the following.

| Run | α along a (10⁻⁶/K) | along b | along c | α volume | γ = αBV/Cv | Static B (GPa) | Cp (J/(K mol of atoms)) | Entropy (J/(K mol of atoms)) |
| --- | --- | --- | --- | --- | --- | --- | --- | --- |
| Main | 9.32 | 5.20 | 16.63 | 34.82 | 0.53 | 29.66 | 18.25 | 22.41 |
| Repeated | 9.81 | 4.72 | 17.82 | 35.95 | 0.55 | 29.59 | 18.26 | 22.42 |

The fit over volume was repeated without an outer volume.

| Fit | B (GPa) | α volume (10⁻⁶/K) |
| --- | --- | --- |
| All volumes | 26.98 | 42.23 |
| Without the smallest | 27.25 | 40.70 |
| Without the largest | 27.37 | 41.51 |

| Value | Source | Arithmetic | Change |
| --- | --- | --- | --- |
| Volume expansion, first order (10⁻⁶/K) | supercell, mesh and strain | 35.95 − 34.82 | 1.13 |
| Volume expansion, first order (10⁻⁶/K) | the two theories | 42.23 − 34.82 | 7.41 |
| Volume expansion, quasi-harmonic over volume (10⁻⁶/K) | the two theories | 34.82 − 42.23 | −7.41 |
| Volume expansion, quasi-harmonic over volume (10⁻⁶/K) | the fit's range | 40.70 − 42.23 | −1.53 |
| Grüneisen parameter, αBV/Cv | supercell, mesh and strain | 0.55 − 0.53 | 0.02 |
| Grüneisen parameter, αBV/Cv | the two theories | 7.41 × 0.0152, which is BV/Cv in 10⁶ K | 0.11 |
| Cp (J/(K mol of atoms)) | supercell, mesh and strain | 18.26 − 18.25 | 0.01 |
| Cp (J/(K mol of atoms)) | the expansion's bar | 2 × 7.50/34.82 × 0.11, which is Cp − Cv | 0.05 |
| Vibrational entropy (J/(K mol of atoms)) | supercell, mesh and strain | 22.42 − 22.41 | 0.01 |
| Static bulk modulus (GPa) | supercell, mesh and strain | 29.59 − 29.66 | −0.07 |
| Bulk modulus, quasi-harmonic over volume (GPa) | the fit's range | 27.37 − 26.98 | 0.39 |

A value's bar is the root of the sum of the squares of its changes, and at least one in the last place that is printed.

### The polymorph's values

| At 300 K | Value | Error bar | The bar covers |
| --- | --- | --- | --- |
| Volume expansion, first order (10⁻⁶/K) | 34.8 | ±7.5 | supercell, mesh and strain; the two theories |
| Volume expansion, quasi-harmonic over volume (10⁻⁶/K) | 42.2 | ±7.6 | the two theories; the fit's range |
| Grüneisen parameter, αBV/Cv | 0.53 | ±0.11 | supercell, mesh and strain; the two theories |
| Cp (J/(K mol of atoms)) | 18.25 | ±0.05 | supercell, mesh and strain; the expansion's bar |
| Vibrational entropy (J/(K mol of atoms)) | 22.41 | ±0.01 | supercell, mesh and strain |
| Static bulk modulus (GPa) | 29.7 | ±0.1 | supercell, mesh and strain |
| Bulk modulus, quasi-harmonic over volume (GPa) | 27.0 | ±0.4 | the fit's range |
| Cp (J/(g K)) | 0.553 | ±0.002 | supercell, mesh and strain; the expansion's bar |
| Debye temperature of the hot limit, from the mean square frequency (K) | 950 | not calculated | nothing |

The linear expansion of S4 at 300 K, to first order and in 10⁻⁶/K, is:

| Run | Along a | Along b | Along c | Least principal value | Middle | Greatest |
| --- | --- | --- | --- | --- | --- | --- |
| Main | 9.3 | 5.2 | 16.6 | 2.5 | 12.4 | 19.9 |
| Repeated with other settings | 9.8 | 4.7 | 17.8 | 2.5 | 12.5 | 21.0 |

As a test, six supercells were drawn from the harmonic phonons' own distribution of displacements, with zero-point motion. This is the rms force that the harmonic constants miss in them, as a share of the whole, at the first of 100, 300 and 600 K where it passes 40%. The test's supercell is smaller than the phonons', and has harmonic constants of its own. A large share need not shift an element's mean frequency much.

| T (K) | All atoms of S4 | O | Cr | La |
| --- | --- | --- | --- | --- |
| 600 | 46% | 52% | 37% | 38% |

No bar covers anharmonicity beyond the quasi-harmonic level or the functional's error. In S4 46% of the rms force at 600 K isn't harmonic, so its values at that temperature and above are rough. No separate long-range electric term is added to the phonons, so the splitting of longitudinal from transverse optical modes is missing at Γ and rough near it. Values above room temperature assume that the phase survives.

## Thermal conductivity of the lattice of polymorph S4

The phonons here are calculated in the learned interatomic potential that was used for the structure search.

Phonons carry heat in two ways. Each mode travels as a particle until it is scattered, which gives κ = Σ c·v·v·τ/V from its heat capacity c, group velocity v and lifetime τ. Where branches lie closer together than their widths, heat also passes between them like a wave. That second part, the coherence, comes from the terms of the Green–Kubo formula that join two different branches at one wave vector, each weighted by a Lorentzian of their difference in frequency with the sum of their widths. It is negligible in simple crystals, but its share grows with temperature, and it can dominate in large or soft cells. Both need the modes' widths, and so the cubic part of the energy.

### Polymorph S4

The structure (50 atoms in the primitive cell) is at rest in the potential, and its harmonic constants come from a supercell of 3000 atoms.

#### How anharmonic it is

Six supercells were drawn at each temperature from the harmonic phonons' own distribution of displacements, with zero-point motion and without modes under 0.3 THz. The measure is the rms of the force that the harmonic constants miss, over the rms of the whole force. The test's supercell is smaller than the phonons', and has harmonic constants of its own. Perturbation theory is taken here to be rough where that passes 0.4.

| T (K) | All atoms | O | Cr | La |
| --- | --- | --- | --- | --- |
| 100 | 0.189 | 0.195 | 0.182 | 0.216 |
| 300 | 0.319 | 0.364 | 0.268 | 0.292 |
| 600 | 0.455 | 0.516 | 0.369 | 0.380 |

#### Third-order force constants

Each atom of the primitive cell was moved by ±0.03 Å along each axis, together with each atom within 5.40 Å of it, in a supercell of 150 atoms. That took 79,200 supercells. From the force F on a third atom, Φ = −[F(+,+) − F(+,−) − F(−,+) + F(−,−)]/(4h²), where h is the step. The constants were kept for the 47,960 ordered sets of three atoms, the first in the primitive cell, that all lie within that range of one another. They should not depend on the order of the three, and averaging over the orders changed them by 0.24%. They should also sum to zero over any one atom, since moving the whole crystal costs nothing. The cut-off breaks that rule slightly, and restoring it changed them by 0.73%.

#### Widths

A mode decays into two others, or merges with one, at a rate given by the golden rule, and its width is that rate over 2π. The sum runs over a mesh of 100 wave vectors, of which 51 are distinct, with tetrahedra for the conservation of energy. Natural isotopes add a width that doesn't depend on temperature. Widths here are full widths in THz, and a lifetime is τ = 1/(2π × width). These are the optical modes at Γ. The rule fails for a mode that is wider than its frequency, and overstates the isotopes' width in a flat branch. No separate long-range electric term is added to the phonons, so the splitting of longitudinal from transverse optical modes is missing at Γ and rough near it.

| Mode | THz | Width at 100 K | 300 K | 600 K | From isotopes | Lifetime at 300 K (ps) |
| --- | --- | --- | --- | --- | --- | --- |
| 4 | 1.12 | 0.0408 | 0.1404 | 0.2856 | 0.0000 | 1.13 |
| 5 | 1.18 | 0.0330 | 0.1149 | 0.2341 | 0.0000 | 1.38 |
| 6 | 1.37 | 0.0447 | 0.1551 | 0.3155 | 0.0000 | 1.03 |
| 7 | 1.53 | 0.0260 | 0.0899 | 0.1831 | 0.0000 | 1.77 |
| 8 | 1.70 | 0.0392 | 0.1356 | 0.2755 | 0.0000 | 1.17 |
| 9 | 1.86 | 0.0297 | 0.1054 | 0.2150 | 0.0000 | 1.51 |
| 10 | 1.89 | 0.0331 | 0.1176 | 0.2396 | 0.0000 | 1.35 |
| 11 | 2.07 | 0.0365 | 0.1272 | 0.2591 | 0.0000 | 1.25 |
| 12 | 2.17 | 0.0557 | 0.1877 | 0.3804 | 0.0001 | 0.848 |
| 13 | 2.24 | 0.0437 | 0.1482 | 0.3008 | 0.0001 | 1.07 |
| 14 | 2.32 | 0.0671 | 0.2272 | 0.4608 | 0.0001 | 0.700 |
| 15 | 2.46 | 0.0395 | 0.1351 | 0.2745 | 0.0001 | 1.18 |
| 16 | 2.53 | 0.0396 | 0.1353 | 0.2749 | 0.0001 | 1.18 |
| 17 | 2.60 | 0.0457 | 0.1565 | 0.3179 | 0.0001 | 1.02 |
| 18 | 2.73 | 0.0462 | 0.1547 | 0.3138 | 0.0001 | 1.03 |
| 19 | 2.81 | 0.0495 | 0.1665 | 0.3377 | 0.0001 | 0.956 |
| 20 | 2.89 | 0.0437 | 0.1560 | 0.3190 | 0.0000 | 1.02 |
| 21 | 2.94 | 0.0446 | 0.1508 | 0.3061 | 0.0001 | 1.06 |
| 22 | 2.99 | 0.0478 | 0.1684 | 0.3439 | 0.0001 | 0.945 |
| 23 | 3.00 | 0.0552 | 0.1864 | 0.3788 | 0.0001 | 0.853 |
| 24 | 3.16 | 0.0568 | 0.1880 | 0.3810 | 0.0001 | 0.846 |
| 25 | 3.21 | 0.0468 | 0.1598 | 0.3251 | 0.0001 | 0.996 |
| 26 | 3.26 | 0.0444 | 0.1503 | 0.3055 | 0.0001 | 1.06 |
| 27 | 3.35 | 0.0545 | 0.1812 | 0.3674 | 0.0001 | 0.877 |
| 28 | 3.39 | 0.0596 | 0.1968 | 0.3987 | 0.0001 | 0.808 |
| 29 | 3.41 | 0.0635 | 0.2139 | 0.4346 | 0.0001 | 0.744 |
| 30 | 3.48 | 0.0631 | 0.2092 | 0.4243 | 0.0001 | 0.760 |
| 31 | 3.61 | 0.0649 | 0.2151 | 0.4364 | 0.0001 | 0.740 |
| 32 | 3.63 | 0.0770 | 0.2514 | 0.5089 | 0.0002 | 0.633 |
| 33 | 3.70 | 0.0762 | 0.2433 | 0.4913 | 0.0002 | 0.654 |
| 34 | 3.75 | 0.0714 | 0.2290 | 0.4630 | 0.0003 | 0.694 |
| 35 | 3.81 | 0.0668 | 0.2162 | 0.4373 | 0.0002 | 0.735 |
| 36 | 3.91 | 0.0751 | 0.2404 | 0.4857 | 0.0001 | 0.662 |
| 37 | 3.97 | 0.0732 | 0.2325 | 0.4697 | 0.0002 | 0.684 |
| 38 | 4.01 | 0.0897 | 0.2828 | 0.5704 | 0.0000 | 0.563 |
| 39 | 4.11 | 0.0847 | 0.2651 | 0.5347 | 0.0001 | 0.600 |
| 40 | 4.13 | 0.0891 | 0.2793 | 0.5633 | 0.0002 | 0.569 |
| 41 | 4.30 | 0.0858 | 0.2654 | 0.5342 | 0.0001 | 0.599 |
| 42 | 4.32 | 0.0744 | 0.2368 | 0.4785 | 0.0001 | 0.672 |
| 43 | 4.42 | 0.0904 | 0.2813 | 0.5670 | 0.0002 | 0.565 |
| 44 | 4.54 | 0.0802 | 0.2496 | 0.5032 | 0.0003 | 0.637 |
| 45 | 4.70 | 0.0950 | 0.3047 | 0.6173 | 0.0001 | 0.522 |
| 46 | 4.81 | 0.0861 | 0.2659 | 0.5363 | 0.0006 | 0.597 |
| 47 | 4.90 | 0.0982 | 0.3072 | 0.6206 | 0.0002 | 0.518 |
| 48 | 4.98 | 0.1007 | 0.3103 | 0.6255 | 0.0004 | 0.512 |
| 49 | 5.08 | 0.1062 | 0.3298 | 0.6655 | 0.0002 | 0.482 |
| 50 | 5.13 | 0.1095 | 0.3337 | 0.6713 | 0.0004 | 0.476 |
| 51 | 5.21 | 0.0986 | 0.3022 | 0.6087 | 0.0003 | 0.526 |
| 52 | 5.28 | 0.1160 | 0.3619 | 0.7306 | 0.0001 | 0.440 |
| 53 | 5.37 | 0.1008 | 0.3176 | 0.6426 | 0.0002 | 0.501 |
| 54 | 5.60 | 0.1272 | 0.3981 | 0.8067 | 0.0001 | 0.400 |
| 55 | 5.68 | 0.1282 | 0.4139 | 0.8427 | 0.0002 | 0.384 |
| 56 | 5.80 | 0.1468 | 0.4592 | 0.9303 | 0.0003 | 0.346 |
| 57 | 6.02 | 0.1282 | 0.3997 | 0.8098 | 0.0002 | 0.398 |
| 58 | 6.35 | 0.1013 | 0.3252 | 0.6626 | 0.0017 | 0.487 |
| 59 | 7.03 | 0.0965 | 0.2865 | 0.5766 | 0.0010 | 0.554 |
| 60 | 7.07 | 0.1067 | 0.3127 | 0.6285 | 0.0017 | 0.506 |
| 61 | 7.16 | 0.0948 | 0.2761 | 0.5543 | 0.0010 | 0.574 |
| 62 | 7.17 | 0.0919 | 0.2675 | 0.5365 | 0.0011 | 0.593 |
| 63 | 7.25 | 0.0947 | 0.2760 | 0.5539 | 0.0026 | 0.571 |
| 64 | 7.29 | 0.0986 | 0.2827 | 0.5658 | 0.0016 | 0.560 |
| 65 | 7.32 | 0.1023 | 0.2998 | 0.6029 | 0.0037 | 0.524 |
| 66 | 7.38 | 0.0932 | 0.2758 | 0.5547 | 0.0024 | 0.572 |
| 67 | 7.41 | 0.1085 | 0.3041 | 0.6068 | 0.0006 | 0.522 |
| 68 | 7.62 | 0.1290 | 0.3563 | 0.7097 | 0.0009 | 0.446 |
| 69 | 7.70 | 0.1331 | 0.3893 | 0.7820 | 0.0007 | 0.408 |
| 70 | 7.89 | 0.1296 | 0.3672 | 0.7341 | 0.0016 | 0.432 |
| 71 | 8.55 | 0.1505 | 0.4061 | 0.8056 | 0.0002 | 0.392 |
| 72 | 8.71 | 0.1442 | 0.4009 | 0.7990 | 0.0000 | 0.397 |
| 73 | 9.81 | 0.0829 | 0.2079 | 0.4084 | 0.0000 | 0.766 |
| 74 | 9.96 | 0.0698 | 0.1949 | 0.3888 | 0.0065 | 0.790 |
| 75 | 9.99 | 0.0681 | 0.1818 | 0.3602 | 0.0023 | 0.865 |
| 76 | 10.12 | 0.0731 | 0.1871 | 0.3693 | 0.0071 | 0.820 |
| 77 | 10.17 | 0.0845 | 0.2081 | 0.4076 | 0.0001 | 0.764 |
| 78 | 10.34 | 0.0750 | 0.1792 | 0.3493 | 0.0091 | 0.846 |
| 79 | 10.40 | 0.0424 | 0.1076 | 0.2134 | 0.0009 | 1.47 |
| 80 | 10.46 | 0.0393 | 0.0985 | 0.1943 | 0.0035 | 1.56 |
| 81 | 10.59 | 0.0409 | 0.1068 | 0.2119 | 0.0016 | 1.47 |
| 82 | 10.62 | 0.0419 | 0.1012 | 0.1991 | 0.0037 | 1.52 |
| 83 | 10.66 | 0.0322 | 0.0793 | 0.1575 | 0.0024 | 1.95 |
| 84 | 10.69 | 0.0587 | 0.1450 | 0.2882 | 0.0014 | 1.09 |
| 85 | 10.78 | 0.0477 | 0.1188 | 0.2340 | 0.0027 | 1.31 |
| 86 | 10.82 | 0.0485 | 0.1186 | 0.2359 | 0.0030 | 1.31 |
| 87 | 10.84 | 0.0329 | 0.0793 | 0.1565 | 0.0029 | 1.94 |
| 88 | 10.89 | 0.0476 | 0.1129 | 0.2233 | 0.0023 | 1.38 |
| 89 | 10.92 | 0.0472 | 0.1084 | 0.2109 | 0.0025 | 1.43 |
| 90 | 10.96 | 0.0410 | 0.1012 | 0.2045 | 0.0014 | 1.55 |
| 91 | 11.02 | 0.0412 | 0.0964 | 0.1893 | 0.0023 | 1.61 |
| 92 | 11.04 | 0.0431 | 0.1022 | 0.2002 | 0.0041 | 1.50 |
| 93 | 11.08 | 0.0424 | 0.0986 | 0.1928 | 0.0050 | 1.54 |
| 94 | 11.17 | 0.0438 | 0.1035 | 0.2045 | 0.0078 | 1.43 |
| 95 | 11.22 | 0.0424 | 0.1041 | 0.2071 | 0.0060 | 1.45 |
| 96 | 11.28 | 0.0580 | 0.1425 | 0.2844 | 0.0009 | 1.11 |
| 97 | 11.32 | 0.0365 | 0.0849 | 0.1665 | 0.0032 | 1.81 |
| 98 | 11.35 | 0.0482 | 0.1151 | 0.2266 | 0.0037 | 1.34 |
| 99 | 11.40 | 0.0639 | 0.1504 | 0.2942 | 0.0046 | 1.03 |
| 100 | 11.41 | 0.0861 | 0.2026 | 0.3959 | 0.0047 | 0.768 |
| 101 | 11.43 | 0.0577 | 0.1351 | 0.2637 | 0.0039 | 1.15 |
| 102 | 11.46 | 0.0544 | 0.1260 | 0.2456 | 0.0041 | 1.22 |
| 103 | 11.51 | 0.0456 | 0.1055 | 0.2075 | 0.0050 | 1.44 |
| 104 | 11.58 | 0.0446 | 0.1055 | 0.2080 | 0.0022 | 1.48 |
| 105 | 11.71 | 0.0530 | 0.1243 | 0.2456 | 0.0075 | 1.21 |
| 106 | 11.78 | 0.0525 | 0.1216 | 0.2390 | 0.0038 | 1.27 |
| 107 | 11.96 | 0.1182 | 0.2738 | 0.5319 | 0.0134 | 0.554 |
| 108 | 12.17 | 0.1127 | 0.2660 | 0.5206 | 0.0000 | 0.598 |
| 109 | 13.08 | 0.1100 | 0.2575 | 0.5105 | 0.0001 | 0.618 |
| 110 | 13.60 | 0.2012 | 0.4274 | 0.8229 | 0.0106 | 0.363 |
| 111 | 16.83 | 0.0453 | 0.1163 | 0.2520 | 0.0000 | 1.37 |
| 112 | 17.02 | 0.0424 | 0.1133 | 0.2495 | 0.0365 | 1.06 |
| 113 | 17.11 | 0.0323 | 0.0905 | 0.2033 | 0.0568 | 1.08 |
| 114 | 17.31 | 0.0353 | 0.0880 | 0.1892 | 0.0000 | 1.81 |
| 115 | 22.71 | 0.0783 | 0.1706 | 0.3350 | 0.0100 | 0.881 |
| 116 | 23.25 | 0.0557 | 0.1402 | 0.2828 | 0.0078 | 1.08 |
| 117 | 23.37 | 0.0870 | 0.2057 | 0.4058 | 0.0084 | 0.743 |
| 118 | 23.78 | 0.0706 | 0.1897 | 0.3806 | 0.0419 | 0.687 |
| 119 | 24.20 | 0.1120 | 0.2305 | 0.4399 | 0.0085 | 0.666 |
| 120 | 24.28 | 0.1266 | 0.2388 | 0.4451 | 0.0091 | 0.642 |
| 121 | 24.81 | 0.0742 | 0.1746 | 0.3367 | 0.0495 | 0.710 |
| 122 | 25.00 | 0.0901 | 0.2248 | 0.4366 | 0.0077 | 0.684 |
| 123 | 27.19 | 0.0286 | 0.0708 | 0.1379 | 0.0875 | 1.01 |
| 124 | 27.47 | 0.0288 | 0.0657 | 0.1263 | 0.0000 | 2.42 |
| 125 | 27.53 | 0.0338 | 0.0755 | 0.1443 | 0.0728 | 1.07 |
| 126 | 27.61 | 0.0302 | 0.0649 | 0.1232 | 0.0419 | 1.49 |
| 127 | 27.68 | 0.0988 | 0.1576 | 0.2761 | 0.0241 | 0.876 |
| 128 | 27.80 | 0.0896 | 0.1452 | 0.2552 | 0.0247 | 0.937 |
| 129 | 27.85 | 0.0435 | 0.0800 | 0.1458 | 0.0100 | 1.77 |
| 130 | 28.02 | 0.0694 | 0.1112 | 0.1951 | 0.0302 | 1.13 |
| 131 | 28.09 | 0.0440 | 0.0772 | 0.1394 | 0.0450 | 1.30 |
| 132 | 28.15 | 0.0407 | 0.0714 | 0.1286 | 0.0364 | 1.48 |
| 133 | 28.21 | 0.0230 | 0.0461 | 0.0862 | 0.0269 | 2.18 |
| 134 | 28.24 | 0.0560 | 0.0850 | 0.1462 | 0.0326 | 1.35 |
| 135 | 28.35 | 0.0242 | 0.0488 | 0.0909 | 0.0064 | 2.89 |
| 136 | 28.56 | 0.0232 | 0.0501 | 0.0949 | 0.0308 | 1.97 |
| 137 | 28.59 | 0.0477 | 0.0762 | 0.1329 | 0.0260 | 1.56 |
| 138 | 28.62 | 0.0436 | 0.0780 | 0.1409 | 0.0243 | 1.56 |
| 139 | 28.67 | 0.0218 | 0.0475 | 0.0899 | 0.0175 | 2.45 |
| 140 | 28.78 | 0.0221 | 0.0534 | 0.1035 | 0.0216 | 2.12 |
| 141 | 28.81 | 0.0386 | 0.0709 | 0.1287 | 0.0285 | 1.60 |
| 142 | 28.92 | 0.0390 | 0.0732 | 0.1338 | 0.0297 | 1.55 |
| 143 | 29.07 | 0.0154 | 0.0413 | 0.0814 | 0.0101 | 3.10 |
| 144 | 29.19 | 0.0220 | 0.0549 | 0.1063 | 0.0269 | 1.95 |
| 145 | 29.24 | 0.0180 | 0.0452 | 0.0879 | 0.0850 | 1.22 |
| 146 | 30.20 | 0.0150 | 0.0312 | 0.0577 | 0.2009 | 0.686 |
| 147 | 30.32 | 0.0290 | 0.0615 | 0.1140 | 0.1143 | 0.906 |
| 148 | 30.36 | 0.0471 | 0.1025 | 0.1910 | 0.0534 | 1.02 |
| 149 | 30.55 | 0.0391 | 0.0830 | 0.1537 | 0.0006 | 1.90 |
| 150 | 30.81 | 0.0469 | 0.0980 | 0.1808 | 0.0018 | 1.59 |

Over the whole mesh at 300 K, with the branches numbered by frequency and the means weighted by heat capacity:

| Branch | Mean THz | Heat capacity (kJ/(m³ K)) | Mean speed (km/s) | Mean width (THz) | Particle conductivity (mW/(m K)) |
| --- | --- | --- | --- | --- | --- |
| 1 | 0.92 | 17.6 | 1.477 | 0.0634 | 72.1 |
| 2 | 1.07 | 17.6 | 1.308 | 0.0691 | 62.2 |
| 3 | 1.24 | 17.6 | 1.135 | 0.0919 | 35.0 |
| 4 | 1.35 | 17.8 | 0.819 | 0.1032 | 8.5 |
| 5 | 1.45 | 17.8 | 0.748 | 0.0972 | 7.0 |
| 6 | 1.56 | 17.8 | 0.709 | 0.1025 | 6.4 |
| 7 | 1.66 | 17.8 | 0.554 | 0.1002 | 3.7 |
| 8 | 1.75 | 17.7 | 0.718 | 0.1007 | 7.7 |
| 9 | 1.85 | 17.7 | 0.681 | 0.1056 | 5.2 |
| 10 | 1.95 | 17.7 | 0.550 | 0.1145 | 3.4 |
| 11 | 2.04 | 17.7 | 0.471 | 0.1219 | 2.5 |
| 12 | 2.13 | 17.7 | 0.481 | 0.1295 | 1.9 |
| 13 | 2.20 | 17.7 | 0.453 | 0.1324 | 1.9 |
| 14 | 2.29 | 17.7 | 0.463 | 0.1364 | 2.0 |
| 15 | 2.38 | 17.6 | 0.545 | 0.1399 | 2.3 |
| 16 | 2.46 | 17.6 | 0.497 | 0.1470 | 1.8 |
| 17 | 2.54 | 17.6 | 0.473 | 0.1532 | 1.7 |
| 18 | 2.62 | 17.6 | 0.512 | 0.1659 | 1.8 |
| 19 | 2.69 | 17.6 | 0.434 | 0.1748 | 1.3 |
| 20 | 2.77 | 17.6 | 0.452 | 0.1706 | 1.4 |
| 21 | 2.85 | 17.6 | 0.461 | 0.1758 | 1.4 |
| 22 | 2.93 | 17.5 | 0.439 | 0.1736 | 1.3 |
| 23 | 3.01 | 17.5 | 0.545 | 0.1812 | 1.9 |
| 24 | 3.09 | 17.5 | 0.424 | 0.1909 | 1.1 |
| 25 | 3.17 | 17.5 | 0.419 | 0.1920 | 1.1 |
| 26 | 3.24 | 17.5 | 0.367 | 0.1967 | 0.8 |
| 27 | 3.31 | 17.4 | 0.356 | 0.1953 | 0.7 |
| 28 | 3.37 | 17.4 | 0.329 | 0.1929 | 0.6 |
| 29 | 3.43 | 17.4 | 0.345 | 0.2020 | 0.6 |
| 30 | 3.51 | 17.4 | 0.372 | 0.2072 | 0.7 |
| 31 | 3.57 | 17.4 | 0.360 | 0.2092 | 0.7 |
| 32 | 3.64 | 17.4 | 0.345 | 0.2096 | 0.6 |
| 33 | 3.70 | 17.3 | 0.354 | 0.2152 | 0.7 |
| 34 | 3.76 | 17.3 | 0.302 | 0.2148 | 0.5 |
| 35 | 3.82 | 17.3 | 0.384 | 0.2177 | 0.8 |
| 36 | 3.89 | 17.3 | 0.382 | 0.2215 | 0.7 |
| 37 | 3.97 | 17.3 | 0.379 | 0.2277 | 0.7 |
| 38 | 4.05 | 17.2 | 0.370 | 0.2337 | 0.7 |
| 39 | 4.14 | 17.2 | 0.428 | 0.2434 | 0.8 |
| 40 | 4.24 | 17.2 | 0.421 | 0.2517 | 0.8 |
| 41 | 4.36 | 17.2 | 0.373 | 0.2690 | 0.6 |
| 42 | 4.43 | 17.1 | 0.384 | 0.2590 | 0.6 |
| 43 | 4.52 | 17.1 | 0.440 | 0.2715 | 0.8 |
| 44 | 4.62 | 17.1 | 0.434 | 0.2826 | 0.7 |
| 45 | 4.72 | 17.0 | 0.368 | 0.2970 | 0.5 |
| 46 | 4.80 | 17.0 | 0.313 | 0.2979 | 0.4 |
| 47 | 4.88 | 17.0 | 0.337 | 0.3027 | 0.4 |
| 48 | 4.96 | 16.9 | 0.298 | 0.3038 | 0.3 |
| 49 | 5.04 | 16.9 | 0.230 | 0.3160 | 0.2 |
| 50 | 5.14 | 16.9 | 0.366 | 0.3248 | 0.5 |
| 51 | 5.23 | 16.9 | 0.328 | 0.3183 | 0.4 |
| 52 | 5.35 | 16.8 | 0.396 | 0.3413 | 0.6 |
| 53 | 5.54 | 16.7 | 0.457 | 0.4072 | 0.7 |
| 54 | 5.70 | 16.7 | 0.369 | 0.4214 | 0.3 |
| 55 | 5.83 | 16.6 | 0.373 | 0.4187 | 0.4 |
| 56 | 5.98 | 16.6 | 0.516 | 0.4362 | 0.6 |
| 57 | 6.18 | 16.5 | 0.740 | 0.4045 | 1.6 |
| 58 | 6.43 | 16.4 | 0.620 | 0.3429 | 1.2 |
| 59 | 6.98 | 16.1 | 0.196 | 0.2715 | 0.2 |
| 60 | 7.07 | 16.1 | 0.226 | 0.2948 | 0.2 |
| 61 | 7.13 | 16.0 | 0.129 | 0.2863 | 0.1 |
| 62 | 7.19 | 16.0 | 0.175 | 0.3113 | 0.1 |
| 63 | 7.25 | 16.0 | 0.240 | 0.2854 | 0.2 |
| 64 | 7.32 | 16.0 | 0.174 | 0.2847 | 0.1 |
| 65 | 7.37 | 15.9 | 0.243 | 0.3031 | 0.2 |
| 66 | 7.47 | 15.9 | 0.355 | 0.3100 | 0.4 |
| 67 | 7.57 | 15.8 | 0.469 | 0.3067 | 0.7 |
| 68 | 7.70 | 15.8 | 0.486 | 0.3570 | 0.7 |
| 69 | 7.83 | 15.7 | 0.603 | 0.3672 | 1.0 |
| 70 | 7.95 | 15.6 | 0.567 | 0.3836 | 1.0 |
| 71 | 8.29 | 15.5 | 0.759 | 0.3738 | 1.5 |
| 72 | 8.47 | 15.4 | 0.664 | 0.3997 | 1.0 |
| 73 | 9.85 | 14.6 | 0.133 | 0.2098 | 0.1 |
| 74 | 9.95 | 14.5 | 0.134 | 0.1990 | 0.1 |
| 75 | 10.02 | 14.5 | 0.181 | 0.2031 | 0.1 |
| 76 | 10.11 | 14.4 | 0.181 | 0.1906 | 0.2 |
| 77 | 10.22 | 14.4 | 0.196 | 0.1921 | 0.2 |
| 78 | 10.35 | 14.3 | 0.149 | 0.1873 | 0.1 |
| 79 | 10.42 | 14.2 | 0.068 | 0.1154 | 0.0 |
| 80 | 10.47 | 14.2 | 0.073 | 0.1157 | 0.0 |
| 81 | 10.55 | 14.2 | 0.136 | 0.1143 | 0.2 |
| 82 | 10.62 | 14.1 | 0.197 | 0.1011 | 0.3 |
| 83 | 10.67 | 14.1 | 0.172 | 0.1073 | 0.3 |
| 84 | 10.72 | 14.1 | 0.134 | 0.1180 | 0.2 |
| 85 | 10.77 | 14.0 | 0.146 | 0.1145 | 0.2 |
| 86 | 10.81 | 14.0 | 0.122 | 0.1176 | 0.1 |
| 87 | 10.84 | 14.0 | 0.178 | 0.1053 | 0.3 |
| 88 | 10.89 | 14.0 | 0.186 | 0.1019 | 0.3 |
| 89 | 10.94 | 13.9 | 0.176 | 0.1066 | 0.3 |
| 90 | 10.98 | 13.9 | 0.160 | 0.1107 | 0.2 |
| 91 | 11.04 | 13.9 | 0.172 | 0.1058 | 0.3 |
| 92 | 11.08 | 13.8 | 0.151 | 0.1076 | 0.2 |
| 93 | 11.13 | 13.8 | 0.160 | 0.1100 | 0.2 |
| 94 | 11.17 | 13.8 | 0.134 | 0.1160 | 0.1 |
| 95 | 11.21 | 13.8 | 0.128 | 0.1187 | 0.1 |
| 96 | 11.26 | 13.7 | 0.146 | 0.1198 | 0.2 |
| 97 | 11.31 | 13.7 | 0.158 | 0.1108 | 0.2 |
| 98 | 11.36 | 13.7 | 0.134 | 0.1195 | 0.1 |
| 99 | 11.40 | 13.6 | 0.118 | 0.1209 | 0.1 |
| 100 | 11.43 | 13.6 | 0.152 | 0.1249 | 0.2 |
| 101 | 11.47 | 13.6 | 0.177 | 0.1329 | 0.2 |
| 102 | 11.52 | 13.6 | 0.170 | 0.1328 | 0.2 |
| 103 | 11.57 | 13.5 | 0.174 | 0.1384 | 0.2 |
| 104 | 11.62 | 13.5 | 0.139 | 0.1481 | 0.1 |
| 105 | 11.71 | 13.4 | 0.151 | 0.1542 | 0.1 |
| 106 | 11.81 | 13.4 | 0.212 | 0.1525 | 0.2 |
| 107 | 11.94 | 13.3 | 0.232 | 0.2207 | 0.2 |
| 108 | 12.05 | 13.2 | 0.224 | 0.2797 | 0.2 |
| 109 | 13.18 | 12.5 | 0.379 | 0.2888 | 0.5 |
| 110 | 13.53 | 12.3 | 0.420 | 0.3873 | 0.4 |
| 111 | 16.87 | 10.1 | 0.087 | 0.1952 | 0.0 |
| 112 | 17.02 | 10.0 | 0.043 | 0.3626 | 0.0 |
| 113 | 17.13 | 9.9 | 0.111 | 0.1764 | 0.1 |
| 114 | 17.29 | 9.8 | 0.046 | 0.3385 | 0.0 |
| 115 | 22.82 | 6.5 | 0.985 | 0.1909 | 2.3 |
| 116 | 23.16 | 6.3 | 1.347 | 0.1732 | 4.8 |
| 117 | 23.54 | 6.1 | 0.949 | 0.1604 | 2.5 |
| 118 | 23.82 | 6.0 | 0.604 | 0.2298 | 0.8 |
| 119 | 24.17 | 5.8 | 1.419 | 0.2041 | 4.4 |
| 120 | 24.65 | 5.6 | 0.867 | 0.1847 | 2.5 |
| 121 | 24.89 | 5.5 | 0.495 | 0.2147 | 0.6 |
| 122 | 25.35 | 5.3 | 1.933 | 0.2284 | 7.5 |
| 123 | 27.24 | 4.5 | 0.214 | 0.2512 | 0.1 |
| 124 | 27.52 | 4.3 | 0.119 | 0.1450 | 0.0 |
| 125 | 27.60 | 4.3 | 0.150 | 0.1258 | 0.0 |
| 126 | 27.67 | 4.3 | 0.185 | 0.1612 | 0.1 |
| 127 | 27.73 | 4.3 | 0.176 | 0.1823 | 0.1 |
| 128 | 27.82 | 4.2 | 0.092 | 0.2495 | 0.0 |
| 129 | 27.89 | 4.2 | 0.180 | 0.1448 | 0.1 |
| 130 | 28.02 | 4.1 | 0.177 | 0.1142 | 0.1 |
| 131 | 28.08 | 4.1 | 0.176 | 0.1200 | 0.1 |
| 132 | 28.15 | 4.1 | 0.269 | 0.1026 | 0.2 |
| 133 | 28.23 | 4.1 | 0.241 | 0.0937 | 0.2 |
| 134 | 28.31 | 4.0 | 0.249 | 0.0912 | 0.2 |
| 135 | 28.42 | 4.0 | 0.365 | 0.0868 | 0.5 |
| 136 | 28.49 | 4.0 | 0.253 | 0.0932 | 0.2 |
| 137 | 28.56 | 3.9 | 0.231 | 0.0948 | 0.2 |
| 138 | 28.63 | 3.9 | 0.268 | 0.0832 | 0.3 |
| 139 | 28.72 | 3.9 | 0.234 | 0.1022 | 0.2 |
| 140 | 28.80 | 3.9 | 0.218 | 0.0879 | 0.1 |
| 141 | 28.92 | 3.8 | 0.252 | 0.0902 | 0.2 |
| 142 | 29.02 | 3.8 | 0.336 | 0.0852 | 0.4 |
| 143 | 29.16 | 3.7 | 0.193 | 0.0920 | 0.1 |
| 144 | 29.23 | 3.7 | 0.262 | 0.0944 | 0.2 |
| 145 | 29.95 | 3.5 | 1.574 | 0.1149 | 8.6 |
| 146 | 30.19 | 3.4 | 0.307 | 0.1792 | 0.2 |
| 147 | 30.32 | 3.3 | 0.257 | 0.1442 | 0.1 |
| 148 | 30.44 | 3.3 | 0.428 | 0.1210 | 0.3 |
| 149 | 30.68 | 3.2 | 0.504 | 0.1213 | 0.7 |
| 150 | 30.96 | 3.1 | 0.748 | 0.1087 | 1.3 |

The heat capacity comes to 1.95 MJ/(m³ K), and the last column to 0.312 W/(m K). The mean mode moves at 0.39 km/s and has a width of 0.21 THz, against a mean spacing between branches of 31.21/150 = 0.21 THz. Weighted by the particle conductivity, the median speed is 1.85 km/s, the median lifetime 2.3 ps and the median mean free path 4.0 nm.

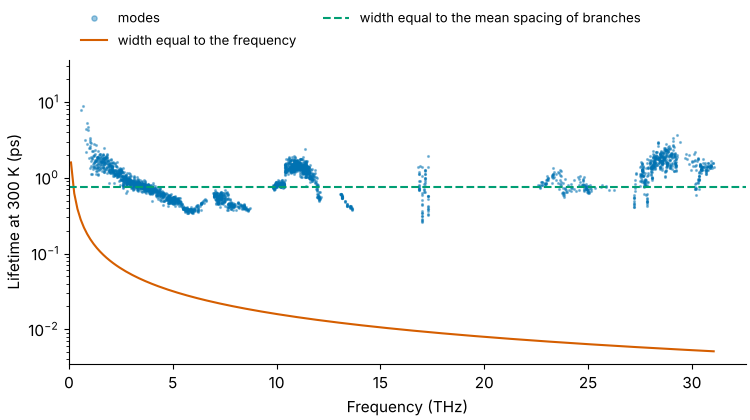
The lifetimes at 300 K of 2,500 modes of S4, picked at random from the mesh's distinct wave vectors. Modes below the dashed line overlap their neighbours, as do some above it where branches crowd. Below the solid line a mode would hardly oscillate, and none of those drawn lies there.

#### The conductivity

Conductivities are in W/(m K). x, y and z are the Cartesian axes in which the conventional cell's unit vectors are a = (−0.047, −0.999, 0.000), b = (−1.000, 0.000, 0.000), c = (−0.303, −0.273, −0.913).

| T (K) | xx | yy | zz | yz | xz | xy | Mean as particles | Mean between branches | Mean in total | Width ÷ frequency, capped at 100%, mean by heat capacity |
| --- | --- | --- | --- | --- | --- | --- | --- | --- | --- | --- |
| 50 | 2.034 | 1.953 | 2.498 | 0.104 | 0.196 | 0.102 | 2.087 | 0.075 | 2.162 | 0.8% |
| 100 | 1.042 | 1.016 | 1.171 | 0.036 | 0.071 | 0.023 | 0.856 | 0.221 | 1.077 | 1.7% |
| 150 | 0.854 | 0.841 | 0.902 | 0.016 | 0.042 | −0.004 | 0.556 | 0.310 | 0.866 | 2.4% |
| 200 | 0.790 | 0.782 | 0.803 | 0.006 | 0.029 | −0.017 | 0.425 | 0.366 | 0.792 | 3.0% |
| 300 | 0.756 | 0.752 | 0.741 | −0.008 | 0.014 | −0.027 | 0.312 | 0.437 | 0.750 | 4.1% |
| 400 | 0.749 | 0.748 | 0.723 | −0.015 | 0.006 | −0.030 | 0.258 | 0.482 | 0.740 | 5.1% |
| 500 | 0.745 | 0.746 | 0.712 | −0.019 | 0.002 | −0.032 | 0.221 | 0.513 | 0.734 | 6.1% |
| 600 | 0.741 | 0.743 | 0.703 | −0.021 | 0.000 | −0.033 | 0.193 | 0.535 | 0.729 | 7.1% |
| 750 | 0.736 | 0.738 | 0.691 | −0.022 | −0.001 | −0.035 | 0.162 | 0.560 | 0.722 | 8.6% |
| 900 | 0.732 | 0.735 | 0.683 | −0.022 | −0.001 | −0.037 | 0.139 | 0.578 | 0.717 | 10.2% |

At 300 K the principal values are 0.725, 0.737 and 0.787, and the terms between branches give 58% of the mean. From 300 to 600 K the mean goes as T to the power −0.04, where particles with a classical heat capacity would give −1. The value at 50 K hangs on few modes, and is the least sure.

With the heat capacity C, the mean conductivity gives the diffusivity κ/C, which sets how fast a change of temperature spreads, and the effusivity √(κC), which sets how much heat a surface takes up.

| T (K) | κ (W/(m K)) | C (MJ/(m³ K)) | Diffusivity (mm²/s) | Effusivity (W √s/(m² K)) |
| --- | --- | --- | --- | --- |
| 100 | 1.08 | 0.999 | 1.08 | 1040 |
| 300 | 0.750 | 1.95 | 0.385 | 1210 |
| 600 | 0.729 | 2.40 | 0.304 | 1320 |

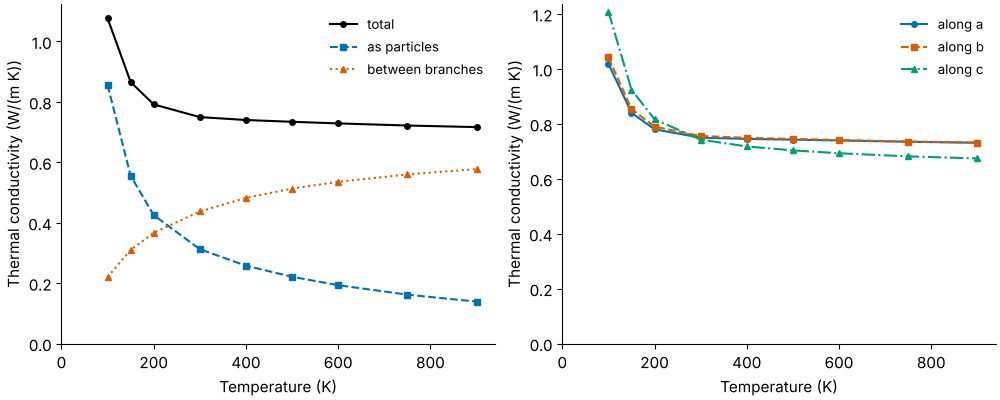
The lattice's thermal conductivity of S4, from the first run (on a mesh, with Lorentzian lines), as the mean over directions with its two parts (left), and in total along the conventional cell's axes (right).

#### Which phonons carry it

| Frequency (THz) | Particle conductivity at 300 K (mW/(m K)) |
| --- | --- |
| 0.00 to 1.56 | 187.9 |
| 1.56 to 3.12 | 47.5 |
| 3.12 to 4.68 | 14.5 |
| 4.68 to 6.24 | 6.5 |
| 6.24 to 7.80 | 4.5 |
| 7.80 to 9.36 | 4.2 |
| 9.36 to 10.92 | 2.7 |
| 10.92 to 12.48 | 3.5 |
| 12.48 to 14.04 | 0.9 |
| 14.04 to 15.60 | 0.0 |
| 15.60 to 17.16 | 0.1 |
| 17.16 to 18.72 | 0.0 |
| 18.72 to 20.28 | 0.0 |
| 20.28 to 21.84 | 0.0 |
| 21.84 to 23.40 | 7.2 |
| 23.40 to 24.96 | 10.6 |
| 24.96 to 26.52 | 7.6 |
| 26.52 to 28.08 | 0.5 |
| 28.08 to 29.64 | 3.4 |
| 29.64 to 31.20 | 10.8 |

| Mean free path up to (nm) | Share of the particle conductivity |
| --- | --- |
| 0.12 | 0.4% |
| 0.24 | 3.3% |
| 0.48 | 12.0% |
| 0.96 | 22.3% |
| 1.9 | 35.0% |
| 3.9 | 49.3% |
| 7.7 | 57.5% |
| 15 | 80.0% |

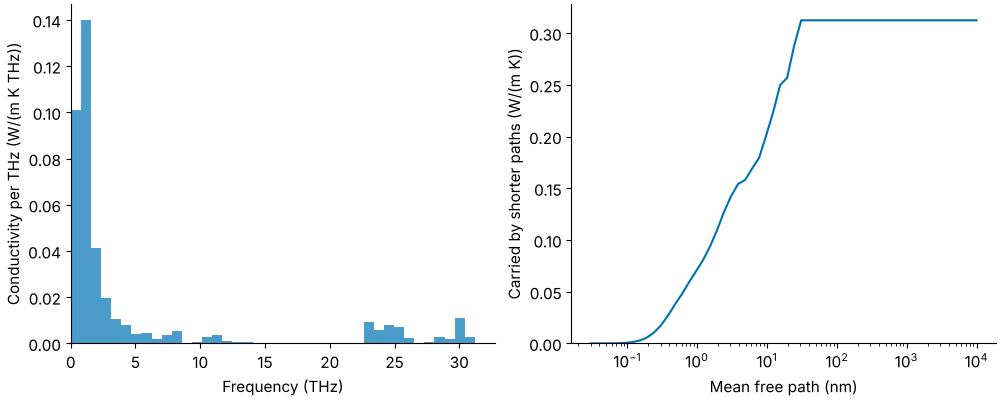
Which phonons of S4 carry the particle part of the conductivity at 300 K, by frequency (left) and accumulated over mean free path (right). Half of it comes from under 1.2 THz, and half from paths shorter than 4.0 nm.

Walls a distance L apart add a rate of about v/L to each mode. This is the mean conductivity with them, taking the terms between branches as unchanged, beside that of an isotopically pure crystal.

| T (K) | Large crystal | L = 10 nm | L = 30 nm | L = 100 nm | L = 1,000 nm | No isotopes |
| --- | --- | --- | --- | --- | --- | --- |
| 100 | 1.08 | 0.556 | 0.718 | 0.890 | 1.05 | 1.08 |
| 300 | 0.750 | 0.642 | 0.693 | 0.727 | 0.747 | 0.754 |
| 600 | 0.729 | 0.687 | 0.710 | 0.722 | 0.728 | 0.733 |

#### Convergence

At 300 K, as means over directions in W/(m K):

| Run | Wave vectors | Range of the constants (Å) | As particles | Between branches | Total |
| --- | --- | --- | --- | --- | --- |
| Main | 100 | 5.40 | 0.312 | 0.437 | 0.750 |
| Coarser mesh | 27 | 5.40 | 0.237 | 0.440 | 0.678 |
| Coarser mesh and shorter range | 27 | 4.43 | 0.225 | 0.444 | 0.668 |

The runs' differences give an error bar on the mean at 300 K. Where the finer mesh gives more, what a mesh misses is taken to go as its spacing.

| Source | Arithmetic | Change (W/(m K)) |
| --- | --- | --- |
| Mesh, carried on to an endless one | (0.750 − 0.678)/(∛(100/27) − 1) | 0.132 |
| Range of the constants | 0.668 − 0.678 | −0.010 |

The root of the sum of their squares is 0.132 W/(m K).

A finite mesh misses the longest sound waves, and relaxation times treat collisions that keep the crystal momentum as if they resisted the flow. Both tend to make the value too low, and leaving out four-phonon scattering and defects makes it too high.

### The polymorph's values

At 300 K the mean is 0.75 ± 0.13 W/(m K). That bar is the mean's alone, and covers the mesh and the range of the third-order constants, but those constants weren't tested against DFT for S4. It doesn't cover the harmonic supercell's size, four-phonon scattering, the shift of frequencies with temperature or defects, which may matter more.

At 300 K S4 conducts 0.750, 0.756 and 0.743 W/(m K) along its conventional axes a, b and c. Half of its particle part comes from mean free paths under 4.0 nm, and grains of 30 nm would bring the mean down to 0.693 W/(m K).

In S4 46% of the rms force at 600 K isn't harmonic, so its values at that temperature and above are rough. No separate long-range electric term is added to the phonons, so the splitting of longitudinal from transverse optical modes is missing at Γ and rough near it. The values are for a perfect crystal, and assume that the phase survives at each temperature.



## Inelastic neutron scattering of polymorph S4

The phonons here are calculated in the learned interatomic potential that was used for the structure search.

A neutron that creates a phonon loses that phonon's energy, so the scattering at each momentum transfer Q maps the spectrum. For one mode of angular frequency ω and eigenvector e, the strength is |Σ b·exp(−Q·U·Q/2)·(Q·e)/√m|²·(n + 1)·ħ/(2ω). Σ runs over the primitive cell's N atoms, b is the natural element's coherent scattering length in pymatgen's table, U the atom's mean square displacement, m its mass and n the mode's occupation. The dynamical matrix is taken at Q with the atoms' positions in its phases, so e already holds the phase factor through which the atoms interfere. S(Q, E) is the sum of the strengths in an energy bin, averaged over the directions of Q, and divided by N and by the bin's width. Modes under 0.1 THz are left out.

### Polymorph S4

The phonons are the learned potential's, from a supercell of 3000 atoms. In each of 40 shells of Q, 0.25 1/Å thick, 100 vectors were drawn at random. The table gives S(Q, E) in thousandths of fm² per meV and atom, averaged over ranges of Q in 1/Å. Empty rows are skipped. Below the optical modes the scattering comes from few of the vectors, and is the least sure. Warming fills the low modes, but its thermal factor also weakens every one-phonon line, so the warm spectrum can lie under the cold one at high energies.

| Energy (meV) | 20 K, Q 0 to 2 | 20 K, Q 2 to 4 | 20 K, Q 4 to 6 | 20 K, Q 6 to 8 | 20 K, Q 8 to 10 | 300 K, Q 2 to 10 |
| --- | --- | --- | --- | --- | --- | --- |
| 0.0 to 2.6 | 0.5 | 6.8 | 24.7 | 28.6 | 36.7 | 136.3 |
| 2.6 to 5.2 | 2.5 | 36.3 | 94.4 | 146.0 | 211.4 | 324.4 |
| 5.2 to 7.7 | 4.4 | 59.5 | 162.1 | 258.9 | 367.9 | 400.2 |
| 7.7 to 10.3 | 4.2 | 48.1 | 132.7 | 215.8 | 309.1 | 256.8 |
| 10.3 to 12.9 | 4.2 | 45.0 | 119.5 | 193.9 | 275.1 | 187.1 |
| 12.9 to 15.5 | 4.5 | 45.6 | 121.4 | 193.7 | 275.8 | 162.2 |
| 15.5 to 18.1 | 3.2 | 29.6 | 81.2 | 131.2 | 181.2 | 98.5 |
| 18.1 to 20.6 | 2.9 | 23.8 | 65.6 | 106.0 | 153.6 | 76.5 |
| 20.6 to 23.2 | 2.3 | 16.2 | 44.1 | 72.9 | 107.3 | 49.1 |
| 23.2 to 25.8 | 1.5 | 11.6 | 28.1 | 47.7 | 72.2 | 32.1 |
| 25.8 to 28.4 | 0.5 | 3.1 | 9.0 | 14.2 | 21.4 | 9.3 |
| 28.4 to 31.0 | 3.0 | 22.4 | 58.1 | 91.9 | 130.7 | 49.1 |
| 31.0 to 33.6 | 1.4 | 10.3 | 28.9 | 43.8 | 65.6 | 23.7 |
| 33.6 to 36.1 | 0.8 | 4.7 | 12.3 | 19.8 | 27.6 | 9.8 |
| 38.7 to 41.3 | 0.7 | 4.6 | 12.0 | 20.3 | 28.4 | 9.1 |
| 41.3 to 43.9 | 2.6 | 15.0 | 36.9 | 65.8 | 89.3 | 27.3 |
| 43.9 to 46.5 | 4.4 | 24.8 | 63.9 | 108.3 | 158.4 | 44.7 |
| 46.5 to 49.0 | 4.2 | 18.9 | 49.6 | 84.2 | 121.0 | 35.0 |
| 49.0 to 51.6 | 0.8 | 3.3 | 8.7 | 14.4 | 21.7 | 6.0 |
| 51.6 to 54.2 | 0.1 | 0.5 | 1.0 | 2.1 | 2.6 | 1.0 |
| 54.2 to 56.8 | 0.5 | 2.6 | 6.8 | 11.5 | 18.3 | 6.2 |
| 67.1 to 69.7 | 0.0 | 0.1 | 0.2 | 0.5 | 0.7 | 0.2 |
| 69.7 to 72.3 | 0.7 | 3.2 | 8.5 | 15.4 | 22.4 | 6.7 |
| 92.9 to 95.5 | 0.1 | 1.3 | 3.0 | 5.3 | 7.9 | 2.4 |
| 95.5 to 98.1 | 0.2 | 1.5 | 3.5 | 6.1 | 8.6 | 2.7 |
| 98.1 to 100.7 | 0.2 | 1.6 | 3.6 | 6.5 | 10.2 | 3.2 |
| 100.7 to 103.2 | 0.3 | 1.8 | 4.1 | 7.5 | 10.6 | 3.6 |
| 103.2 to 105.8 | 0.2 | 0.9 | 1.8 | 3.3 | 4.9 | 1.6 |
| 105.8 to 108.4 | 0.0 | 0.2 | 0.4 | 0.9 | 1.3 | 0.4 |
| 108.4 to 111.0 | 0.0 | 0.0 | 0.0 | 0.1 | 0.1 | 0.0 |
| 111.0 to 113.6 | 0.1 | 0.8 | 1.6 | 3.3 | 4.4 | 1.3 |
| 113.6 to 116.2 | 1.3 | 5.7 | 13.0 | 26.0 | 35.4 | 10.0 |
| 116.2 to 118.7 | 0.7 | 5.5 | 12.0 | 24.1 | 31.7 | 9.2 |
| 118.7 to 121.3 | 0.7 | 4.2 | 8.8 | 17.7 | 22.6 | 6.8 |
| 121.3 to 123.9 | 0.0 | 0.3 | 0.5 | 1.2 | 1.4 | 0.4 |
| 123.9 to 126.5 | 0.3 | 2.5 | 5.2 | 10.4 | 12.8 | 3.7 |
| 126.5 to 129.1 | 0.2 | 1.4 | 2.6 | 5.5 | 6.5 | 2.0 |
| 129.1 to 131.6 | 0.0 | 0.0 | 0.0 | 0.0 | 0.0 | 0.0 |

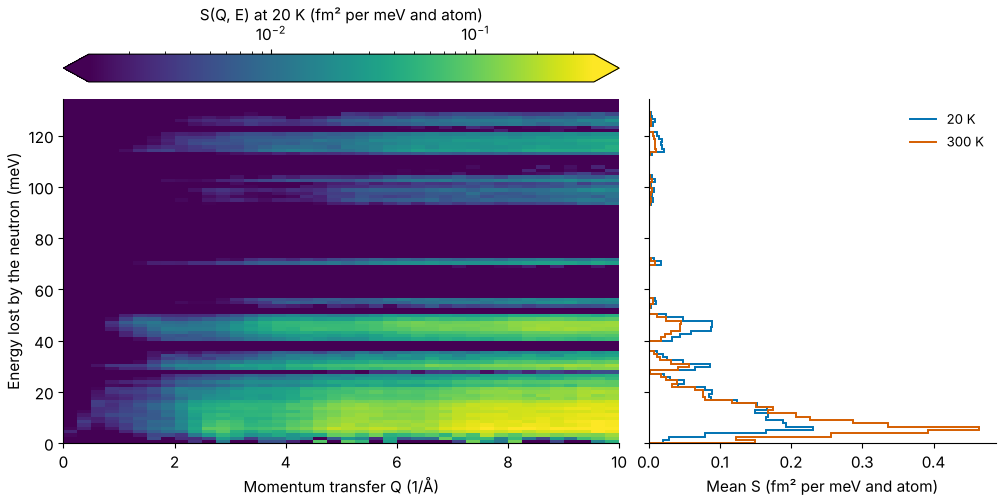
The coherent one-phonon scattering by a powder of S4 at 20 K (left, on a logarithmic scale), and its mean over Q from 2 to 10 1/Å at two temperatures (right). The speckle comes from sampling 100 vectors in each shell of Q.

These are the peaks of the mean spectrum at 20 K. A peak is a bin, 1.29 meV wide, that stands over three combined standard errors above the dip between it and any higher one. The search starts after the first bin that lies wholly above 0.1 THz, and at most the ten highest are listed.

| Energy (meV) | THz | S (fm² per meV and atom) | Standard error of S over ten batches of directions |
| --- | --- | --- | --- |
| 5.8 | 1.40 | 0.2310 | ±0.0052 |
| 13.6 | 3.28 | 0.1666 | ±0.0013 |
| 23.9 | 5.77 | 0.0497 | ±0.0005 |
| 30.3 | 7.33 | 0.0866 | ±0.0015 |
| 45.8 | 11.08 | 0.0893 | ±0.0008 |
| 54.9 | 13.26 | 0.0100 | ±0.0002 |
| 70.3 | 17.01 | 0.0175 | ±0.0004 |
| 102.6 | 24.81 | 0.0091 | ±0.0001 |
| 114.2 | 27.62 | 0.0217 | ±0.0002 |
| 118.1 | 28.55 | 0.0192 | ±0.0003 |

### Limits

As a test, six supercells were drawn from the harmonic phonons' own distribution of displacements, with zero-point motion. This is the rms force that the harmonic constants miss in them, as a share of the whole, at the first of 100, 300 and 600 K where it passes 40%. The test's supercell is smaller than the phonons', and has harmonic constants of its own. A large share need not shift an element's mean frequency much.

| T (K) | All atoms of S4 | O | Cr | La |
| --- | --- | --- | --- | --- |
| 600 | 46% | 52% | 37% | 38% |

The bars cover the sampling alone. Incoherent scattering, absorption, scattering by several phonons and the modes' widths are left out, as is which Q and E an instrument can reach. In S4 46% of the rms force at 600 K isn't harmonic, so its values at that temperature and above are rough. No separate long-range electric term is added to the phonons, so the splitting of longitudinal from transverse optical modes is missing at Γ and rough near it.

## Powder patterns and thermal motion of polymorph S4

DFT here is VASP in r²SCAN+rVV10.

The phonons here are calculated in the learned interatomic potential that was used for the structure search.

A powder pattern is how a laboratory would recognise the phase. The lines' places follow from the cell by Bragg's law, λ = 2d sin θ, and their strengths from the structure factor F = Σ f·exp(−2π² g·U·g)·exp(2πi g·r), summed over the atoms. Here g is the reciprocal vector of length 1/d, r an atom's place, U its tensor of mean square displacements, and f its scattering strength. For X-rays f starts at the atomic number and falls with sin θ/λ, and for neutrons it's a fixed length, which doesn't grow with the atomic number. Both come from standard tables for neutral, natural atoms. The wavelength is set to λ = 1.5406 Å (copper Kα₁) throughout.

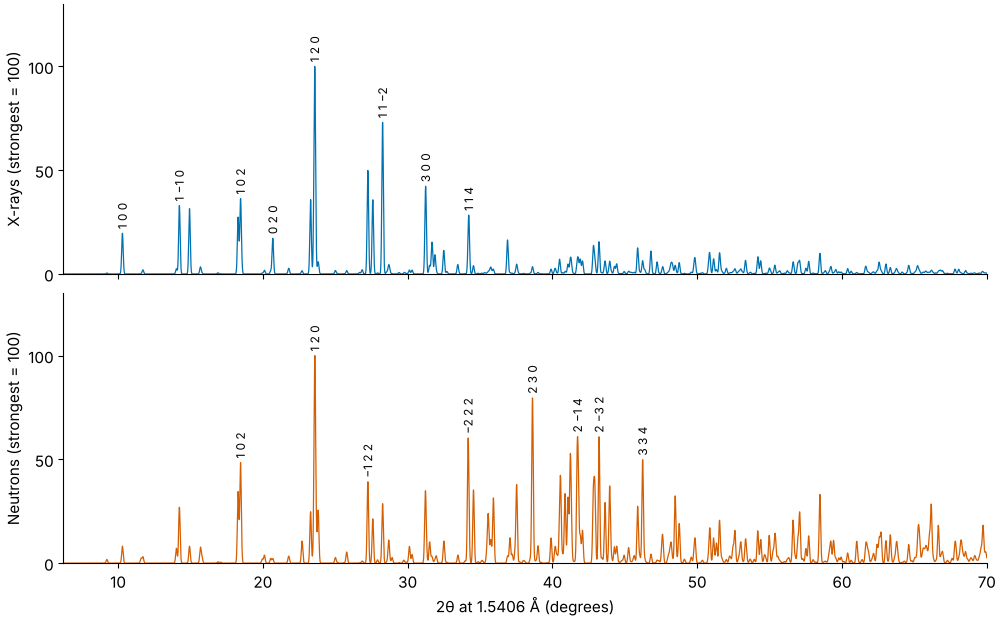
The calculated powder pattern of S4, for X-rays (top) and neutrons (bottom). Lines are given a full width of 0.12°, and some strong peaks are labelled, in the conventional cell of S4, by the reflection that adds the most at their top.

### Polymorph S4

DFT's static cell, in P1, has a = 8.925, b = 8.977 and c = 10.404 Å, with α = 72.5°, β = 73.4° and γ = 87.5°. The thermal strain comes from the learned potential's phonons in twelve strained cells. To first order it is the elastic compliance times Σ E·γ/V, where E is a mode's energy with its zero-point part, γ its Grüneisen tensor and V the volume. At 300 K that gives 0.40%, 0.28% and 0.65% along a, b and c. The cell then has a = 8.961, b = 9.002 and c = 10.472 Å, with α = 72.6°, β = 73.5° and γ = 87.6°, which is 1.4% larger in volume. The fractional coordinates are left as DFT's.

#### Thermal motion

An atom of mass m has U = Σ E·e·e*/(m·ω²), averaged over the mesh's wave vectors and summed over the branches, where E is a mode's energy with its zero-point part and e the atom's part of its eigenvector. These come from the learned potential's harmonic phonons, on a mesh of 8×8×6. A finite mesh misses a little of the longest waves' motion. At 300 K the distinct sites have the following, in Å², with B = 8π²U for the mean.

| Element and Wyckoff letter | x | y | z | Least U | Middle | Greatest | Mean U | B |
| --- | --- | --- | --- | --- | --- | --- | --- | --- |
| O a | 0.4255 | 0.1829 | 0.0399 | 0.0098 | 0.0168 | 0.0314 | 0.0193 | 1.53 |
| O a | 0.5569 | 0.8393 | 0.4313 | 0.0091 | 0.0149 | 0.0306 | 0.0182 | 1.44 |
| O a | 0.3988 | 0.5879 | 0.6861 | 0.0102 | 0.0254 | 0.0351 | 0.0236 | 1.86 |
| O a | 0.2442 | 0.9523 | 0.0506 | 0.0114 | 0.0264 | 0.0330 | 0.0236 | 1.87 |
| O a | 0.9312 | 0.2637 | 0.0703 | 0.0131 | 0.0293 | 0.0383 | 0.0269 | 2.12 |
| O a | 0.8153 | 0.5755 | 0.4299 | 0.0101 | 0.0160 | 0.0366 | 0.0209 | 1.65 |
| O a | 0.7502 | 0.0527 | 0.9480 | 0.0105 | 0.0264 | 0.0345 | 0.0238 | 1.88 |
| O a | 0.6735 | 0.7073 | 0.6644 | 0.0140 | 0.0255 | 0.0322 | 0.0239 | 1.89 |
| O a | 0.3596 | 0.9297 | 0.2609 | 0.0100 | 0.0192 | 0.0413 | 0.0235 | 1.85 |
| O a | 0.0423 | 0.6591 | 0.1929 | 0.0088 | 0.0193 | 0.0400 | 0.0227 | 1.79 |
| O a | 0.9242 | 0.3475 | 0.2930 | 0.0102 | 0.0204 | 0.0518 | 0.0275 | 2.17 |
| O a | 0.6361 | 0.1004 | 0.2201 | 0.0099 | 0.0191 | 0.0445 | 0.0245 | 1.94 |
| O a | 0.6455 | 0.3977 | 0.7231 | 0.0090 | 0.0159 | 0.0297 | 0.0182 | 1.44 |
| O a | 0.1284 | 0.1294 | 0.2259 | 0.0129 | 0.0147 | 0.0236 | 0.0171 | 1.35 |
| O a | 0.1686 | 0.4338 | 0.0639 | 0.0095 | 0.0158 | 0.0394 | 0.0216 | 1.70 |
| O a | 0.0788 | 0.7350 | 0.9038 | 0.0116 | 0.0304 | 0.0615 | 0.0345 | 2.72 |
| O a | 0.8524 | 0.8820 | 0.2579 | 0.0111 | 0.0154 | 0.0286 | 0.0184 | 1.45 |
| O a | 0.5060 | 0.5330 | 0.9160 | 0.0090 | 0.0126 | 0.0203 | 0.0140 | 1.11 |
| O a | 0.4532 | 0.1484 | 0.5542 | 0.0089 | 0.0152 | 0.0415 | 0.0219 | 1.73 |
| O a | 0.5682 | 0.8246 | 0.9584 | 0.0098 | 0.0181 | 0.0273 | 0.0184 | 1.45 |
| O a | 0.4930 | 0.4673 | 0.4336 | 0.0095 | 0.0124 | 0.0200 | 0.0140 | 1.10 |
| O a | 0.2585 | 0.9354 | 0.5557 | 0.0119 | 0.0269 | 0.0346 | 0.0245 | 1.93 |
| O a | 0.9437 | 0.2343 | 0.5787 | 0.0114 | 0.0286 | 0.0375 | 0.0258 | 2.04 |
| O a | 0.8355 | 0.5680 | 0.9191 | 0.0089 | 0.0173 | 0.0378 | 0.0213 | 1.68 |
| O a | 0.7452 | 0.0568 | 0.4385 | 0.0118 | 0.0280 | 0.0398 | 0.0265 | 2.09 |
| O a | 0.6117 | 0.4350 | 0.1747 | 0.0095 | 0.0337 | 0.0394 | 0.0275 | 2.17 |
| O a | 0.3683 | 0.8976 | 0.7729 | 0.0096 | 0.0184 | 0.0400 | 0.0227 | 1.79 |
| O a | 0.0616 | 0.6618 | 0.6815 | 0.0100 | 0.0239 | 0.0505 | 0.0281 | 2.22 |
| O a | 0.9451 | 0.3345 | 0.7908 | 0.0091 | 0.0238 | 0.0383 | 0.0237 | 1.87 |
| O a | 0.6348 | 0.0772 | 0.7376 | 0.0104 | 0.0198 | 0.0411 | 0.0238 | 1.88 |
| O a | 0.3560 | 0.6127 | 0.2382 | 0.0091 | 0.0152 | 0.0310 | 0.0184 | 1.46 |
| O a | 0.1557 | 0.1219 | 0.7277 | 0.0119 | 0.0183 | 0.0277 | 0.0193 | 1.52 |
| O a | 0.1712 | 0.4269 | 0.5552 | 0.0097 | 0.0173 | 0.0432 | 0.0234 | 1.85 |
| O a | 0.0608 | 0.7503 | 0.4045 | 0.0121 | 0.0325 | 0.0351 | 0.0266 | 2.10 |
| O a | 0.8666 | 0.8781 | 0.7704 | 0.0118 | 0.0157 | 0.0287 | 0.0188 | 1.48 |
| O a | 0.3385 | 0.3013 | 0.3258 | 0.0141 | 0.0296 | 0.0405 | 0.0280 | 2.21 |
| Cr a | 0.0352 | 0.2993 | 0.1618 | 0.0083 | 0.0095 | 0.0166 | 0.0114 | 0.90 |
| Cr a | 0.9629 | 0.7056 | 0.8190 | 0.0076 | 0.0105 | 0.0148 | 0.0110 | 0.87 |
| Cr a | 0.2944 | 0.0480 | 0.1423 | 0.0079 | 0.0096 | 0.0159 | 0.0111 | 0.88 |
| Cr a | 0.7003 | 0.9574 | 0.8560 | 0.0075 | 0.0099 | 0.0157 | 0.0110 | 0.87 |
| Cr a | 0.5556 | 0.5610 | 0.7413 | 0.0089 | 0.0092 | 0.0149 | 0.0110 | 0.87 |
| Cr a | 0.0528 | 0.2834 | 0.6608 | 0.0071 | 0.0103 | 0.0162 | 0.0112 | 0.88 |
| Cr a | 0.9435 | 0.7118 | 0.3252 | 0.0075 | 0.0101 | 0.0158 | 0.0111 | 0.88 |
| Cr a | 0.3120 | 0.0230 | 0.6506 | 0.0078 | 0.0094 | 0.0141 | 0.0104 | 0.82 |
| Cr a | 0.6928 | 0.9728 | 0.3399 | 0.0081 | 0.0092 | 0.0150 | 0.0107 | 0.85 |
| Cr a | 0.4492 | 0.4491 | 0.2915 | 0.0084 | 0.0093 | 0.0184 | 0.0120 | 0.95 |
| La a | 0.2992 | 0.6964 | 0.0077 | 0.0076 | 0.0090 | 0.0101 | 0.0089 | 0.70 |
| La a | 0.6906 | 0.3125 | 0.9852 | 0.0077 | 0.0085 | 0.0108 | 0.0090 | 0.71 |
| La a | 0.3065 | 0.6921 | 0.4771 | 0.0081 | 0.0090 | 0.0094 | 0.0088 | 0.70 |
| La a | 0.6993 | 0.2994 | 0.5146 | 0.0083 | 0.0093 | 0.0106 | 0.0094 | 0.74 |

| T (K) | Mean U of O | Mean U of Cr | Mean U of La |
| --- | --- | --- | --- |
| 0 | 0.0051 | 0.0019 | 0.0013 |
| 100 | 0.0091 | 0.0042 | 0.0033 |
| 200 | 0.0157 | 0.0076 | 0.0061 |
| 300 | 0.0226 | 0.0111 | 0.0090 |
| 400 | 0.0297 | 0.0147 | 0.0120 |
| 600 | 0.0441 | 0.0219 | 0.0179 |
| 900 | 0.0658 | 0.0327 | 0.0268 |

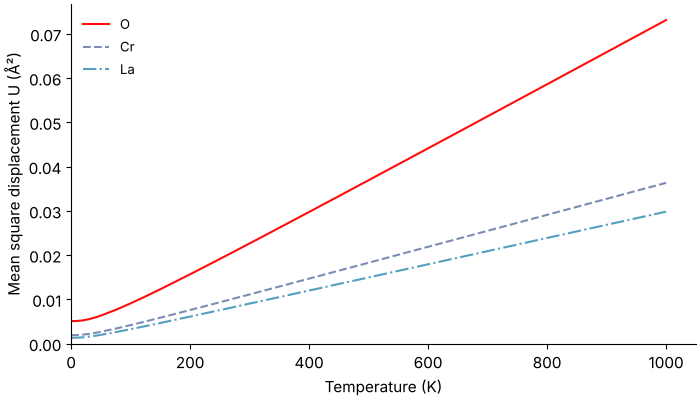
The harmonic mean square displacement along one direction in S4, averaged over directions and over each element's atoms. What remains at 0 K is zero-point motion.

#### The strongest X-ray line, worked through

For −1 2 2, d = 3.2700 Å, so 2θ = 27.25° and sin θ/λ = 0.1529 per Å. Each element's sum is over its atoms in the calculated cell of 50, and holds their phases and thermal factors.

| Element | f (electrons) | Sum, real part | Imaginary part |
| --- | --- | --- | --- |
| O | 6.42 | 2.155 | 1.670 |
| Cr | 19.91 | 8.216 | 0.113 |
| La | 48.32 | 3.424 | −0.161 |

Adding f times each sum gives |F| = 342.9 electrons. The line's strength is |F|² times the number of equivalent reflections, 2, times the Lorentz and polarisation factor (1 + cos²2θ)/(sin²θ·cos θ) = 33.2. Neutrons have the same form without the factor 1 + cos²2θ.

#### Lines

From 2θ = 3.1° to 70°, 452 distinct reflections reach 1% of the strongest for X-rays or for neutrons. These are the 150 strongest. Reflections that overlap are listed apart.

| h k l | d (Å) | 2θ (°) | Equivalents | X-ray F (electrons) | X-ray strength (strongest = 100) | Neutron F (fm) | Neutron strength (strongest = 100) |
| --- | --- | --- | --- | --- | --- | --- | --- |
| 1 0 0 | 8.5841 | 10.30 | 2 | 61.3 | 23.6 | 11.0 | 11.1 |
| 0 1 0 | 8.5790 | 10.30 | 2 | 50.1 | 15.8 | 6.1 | 3.4 |
| 1 1 1 | 6.3087 | 14.03 | 2 | 38.8 | 5.1 | 16.0 | 12.8 |
| 1 −1 0 | 6.2179 | 14.23 | 2 | 142.3 | 66.1 | 31.3 | 47.8 |
| 1 1 0 | 5.9286 | 14.93 | 2 | 146.0 | 63.0 | 18.1 | 14.5 |
| 1 0 −1 | 5.6448 | 15.69 | 2 | 50.2 | 6.8 | 18.0 | 13.0 |
| 0 1 2 | 4.8473 | 18.29 | 2 | 167.2 | 54.6 | 45.2 | 60.8 |
| 1 0 2 | 4.8040 | 18.45 | 2 | 184.7 | 65.4 | 53.1 | 82.4 |
| 0 0 2 | 4.7897 | 18.51 | 2 | 67.8 | 8.8 | 5.2 | 0.8 |
| 2 0 0 | 4.2920 | 20.68 | 2 | 106.3 | 17.1 | 8.3 | 1.6 |
| 0 2 0 | 4.2895 | 20.69 | 2 | 107.5 | 17.5 | 9.8 | 2.3 |
| 1 −2 0 | 3.9123 | 22.71 | 2 | 21.1 | 0.6 | 25.2 | 12.4 |
| −1 1 2 | 3.8161 | 23.29 | 2 | 174.3 | 36.0 | 31.5 | 18.4 |
| 0 2 2 | 3.8151 | 23.30 | 2 | 173.8 | 35.7 | 36.8 | 25.2 |
| 2 0 2 | 3.7739 | 23.56 | 2 | 219.2 | 55.5 | 51.3 | 47.8 |
| 1 −1 2 | 3.7731 | 23.56 | 2 | 198.7 | 45.6 | 34.7 | 21.8 |
| 2 1 0 | 3.7673 | 23.60 | 2 | 219.2 | 55.3 | 54.2 | 53.3 |
| 1 2 0 | 3.7661 | 23.60 | 2 | 234.4 | 63.2 | 61.6 | 68.7 |
| 1 2 2 | 3.7521 | 23.69 | 2 | 22.6 | 0.6 | 24.3 | 10.6 |
| 2 1 2 | 3.7327 | 23.82 | 2 | 80.2 | 7.3 | 43.7 | 34.0 |
| 0 1 −2 | 3.7321 | 23.82 | 2 | 62.8 | 4.5 | 24.5 | 10.7 |
| 1 −2 1 | 3.4517 | 25.79 | 2 | 55.0 | 2.9 | 22.6 | 7.8 |
| −1 2 2 | 3.2700 | 27.25 | 2 | 342.9 | 100.0 | 71.1 | 69.5 |
| 2 −1 2 | 3.2303 | 27.59 | 2 | 293.4 | 71.3 | 53.0 | 37.7 |
| 1 1 −2 | 3.1546 | 28.27 | 2 | 307.2 | 74.2 | 48.0 | 29.5 |
| 2 2 2 | 3.1544 | 28.27 | 2 | 303.1 | 72.3 | 40.8 | 21.3 |
| 2 −2 0 | 3.1089 | 28.69 | 2 | 101.6 | 7.9 | 38.9 | 18.8 |
| 2 2 0 | 2.9643 | 30.12 | 2 | 66.7 | 3.1 | 33.5 | 12.8 |
| 2 −2 1 | 2.9470 | 30.30 | 2 | 74.0 | 3.7 | 25.6 | 7.4 |
| −2 1 2 | 2.8640 | 31.21 | 2 | 46.6 | 1.4 | 50.5 | 27.1 |
| 0 3 2 | 2.8627 | 31.22 | 2 | 115.8 | 8.5 | 8.1 | 0.7 |
| 3 0 0 | 2.8614 | 31.23 | 2 | 247.1 | 38.8 | 44.7 | 21.2 |
| 0 3 0 | 2.8597 | 31.25 | 2 | 243.7 | 37.7 | 38.6 | 15.8 |
| 1 −2 2 | 2.8361 | 31.52 | 2 | 73.9 | 3.4 | 33.6 | 11.8 |
| 2 0 −2 | 2.8224 | 31.68 | 2 | 161.1 | 16.0 | 16.8 | 2.9 |
| 1 3 2 | 2.8212 | 31.69 | 2 | 153.3 | 14.5 | 14.0 | 2.0 |
| 3 1 2 | 2.8051 | 31.88 | 2 | 118.0 | 8.5 | 12.5 | 1.6 |
| 0 2 −2 | 2.8042 | 31.89 | 2 | 127.2 | 9.8 | 7.3 | 0.6 |
| 3 −1 0 | 2.7540 | 32.48 | 2 | 145.8 | 12.4 | 18.6 | 3.4 |
| 1 −3 0 | 2.7527 | 32.50 | 2 | 134.2 | 10.5 | 38.8 | 14.8 |
| −2 2 2 | 2.6218 | 34.17 | 2 | 57.3 | 1.7 | 80.3 | 58.0 |
| −1 3 2 | 2.6212 | 34.18 | 2 | 133.4 | 9.3 | 65.9 | 39.0 |
| 1 1 4 | 2.6179 | 34.22 | 2 | 307.2 | 49.2 | 42.1 | 15.9 |
| 3 −1 2 | 2.5944 | 34.54 | 2 | 122.4 | 7.7 | 65.9 | 38.2 |
| 2 −2 2 | 2.5939 | 34.55 | 2 | 27.0 | 0.4 | 52.7 | 24.5 |
| 2 1 −2 | 2.5292 | 35.46 | 2 | 7.5 | 0.0 | 30.0 | 7.6 |
| 1 2 −2 | 2.5225 | 35.56 | 2 | 59.9 | 1.7 | 63.1 | 33.3 |
| 0 1 4 | 2.5101 | 35.74 | 2 | 95.8 | 4.3 | 41.5 | 14.3 |
| 2 1 4 | 2.4979 | 35.92 | 2 | 44.8 | 0.9 | 53.0 | 23.0 |
| 1 0 4 | 2.4979 | 35.92 | 2 | 78.0 | 2.9 | 61.9 | 31.4 |
| 3 −2 0 | 2.4345 | 36.89 | 2 | 199.3 | 17.6 | 9.4 | 0.7 |
| 2 −3 0 | 2.4339 | 36.90 | 2 | 185.1 | 15.1 | 26.2 | 5.4 |
| 0 2 4 | 2.4236 | 37.06 | 2 | 53.9 | 1.3 | 52.8 | 21.6 |
| −2 3 1 | 2.4139 | 37.22 | 2 | 40.4 | 0.7 | 31.1 | 7.4 |
| 0 0 4 | 2.3949 | 37.53 | 2 | 138.9 | 8.2 | 62.1 | 29.2 |
| 2 2 4 | 2.3947 | 37.53 | 2 | 46.0 | 0.9 | 70.1 | 37.2 |
| 3 2 0 | 2.3297 | 38.62 | 2 | 74.8 | 2.2 | 85.2 | 52.1 |
| 2 3 0 | 2.3292 | 38.62 | 2 | 109.7 | 4.8 | 111.1 | 88.7 |
| 2 −3 1 | 2.3075 | 39.00 | 2 | 60.6 | 1.4 | 45.7 | 14.7 |
| −2 3 2 | 2.2576 | 39.90 | 2 | 103.5 | 4.0 | 53.4 | 19.3 |
| 3 1 4 | 2.2263 | 40.49 | 2 | 150.1 | 8.1 | 54.1 | 19.3 |
| −3 1 2 | 2.2233 | 40.54 | 2 | 59.1 | 1.3 | 44.7 | 13.2 |
| 0 4 2 | 2.2221 | 40.57 | 2 | 21.0 | 0.2 | 89.1 | 52.3 |
| 4 0 2 | 2.2064 | 40.87 | 2 | 8.3 | 0.0 | 94.7 | 58.2 |
| 3 0 −2 | 2.1968 | 41.05 | 2 | 72.0 | 1.8 | 38.1 | 9.4 |
| 1 4 2 | 2.1956 | 41.08 | 2 | 149.5 | 7.8 | 85.4 | 46.9 |
| −1 2 4 | 2.1880 | 41.23 | 2 | 166.9 | 9.6 | 105.0 | 70.5 |
| 4 1 2 | 2.1845 | 41.30 | 2 | 149.3 | 7.7 | 72.8 | 33.8 |
| 3 0 4 | 2.1641 | 41.70 | 2 | 99.3 | 3.3 | 52.2 | 17.0 |
| 2 −1 4 | 2.1639 | 41.71 | 2 | 140.4 | 6.6 | 98.5 | 60.7 |
| 2 2 −2 | 2.1602 | 41.78 | 2 | 159.8 | 8.6 | 98.5 | 60.5 |
| 2 3 4 | 2.1533 | 41.92 | 2 | 168.6 | 9.5 | 55.8 | 19.3 |
| 3 2 4 | 2.1459 | 42.07 | 2 | 148.7 | 7.3 | 34.2 | 7.2 |
| 0 1 −4 | 2.1458 | 42.07 | 2 | 92.3 | 2.8 | 50.3 | 15.6 |
| −3 2 2 | 2.1102 | 42.82 | 2 | 215.5 | 14.7 | 76.3 | 34.8 |
| −1 4 2 | 2.1094 | 42.84 | 2 | 180.1 | 10.3 | 58.9 | 20.7 |
| 4 −1 0 | 2.1056 | 42.92 | 2 | 158.5 | 7.9 | 82.6 | 40.6 |
| 1 −4 0 | 2.1045 | 42.94 | 2 | 131.9 | 5.5 | 57.7 | 19.8 |
| 4 −1 2 | 2.0923 | 43.21 | 2 | 184.2 | 10.6 | 35.3 | 7.3 |
| 2 −3 2 | 2.0916 | 43.22 | 2 | 256.1 | 20.4 | 130.4 | 100.0 |
| 3 −3 0 | 2.0726 | 43.64 | 2 | 183.5 | 10.3 | 93.8 | 50.8 |
| 4 1 0 | 2.0589 | 43.94 | 2 | 136.3 | 5.6 | 81.1 | 37.5 |
| 1 4 0 | 2.0579 | 43.96 | 2 | 148.8 | 6.6 | 72.3 | 29.8 |
| 3 1 −2 | 2.0442 | 44.27 | 2 | 126.1 | 4.7 | 48.2 | 13.1 |
| 1 3 −2 | 2.0370 | 44.44 | 2 | 148.0 | 6.4 | 49.0 | 13.4 |
| 0 1 5 | 2.0021 | 45.26 | 2 | 90.3 | 2.3 | 46.7 | 11.8 |
| 3 3 0 | 1.9762 | 45.88 | 2 | 303.2 | 25.0 | 94.3 | 47.1 |
| 1 1 −4 | 1.9623 | 46.23 | 2 | 133.1 | 4.7 | 46.4 | 11.3 |
| 3 3 4 | 1.9621 | 46.23 | 2 | 167.8 | 7.5 | 120.9 | 76.4 |
| −2 1 4 | 1.9399 | 46.79 | 2 | 193.0 | 9.7 | 11.0 | 0.6 |
| 1 4 4 | 1.9393 | 46.81 | 2 | 221.0 | 12.7 | 37.3 | 7.1 |
| −3 3 2 | 1.9103 | 47.56 | 2 | 76.0 | 1.4 | 45.6 | 10.3 |
| −2 2 4 | 1.9081 | 47.62 | 2 | 143.8 | 5.2 | 55.8 | 15.5 |
| 3 2 5 | 1.8902 | 48.10 | 2 | 113.7 | 3.2 | 41.2 | 8.3 |
| 4 0 4 | 1.8869 | 48.19 | 2 | 134.4 | 4.4 | 43.2 | 9.1 |
| 2 0 −4 | 1.8766 | 48.47 | 2 | 135.2 | 4.4 | 77.0 | 28.6 |
| 2 4 4 | 1.8760 | 48.49 | 2 | 125.6 | 3.8 | 77.1 | 28.7 |
| 4 2 4 | 1.8663 | 48.75 | 2 | 156.4 | 5.8 | 58.3 | 16.2 |
| 0 2 −4 | 1.8661 | 48.76 | 2 | 146.1 | 5.1 | 58.7 | 16.5 |
| 3 2 −2 | 1.8301 | 49.78 | 2 | 143.2 | 4.6 | 41.2 | 7.8 |
| 4 3 2 | 1.8277 | 49.85 | 2 | 153.2 | 5.3 | 46.3 | 9.9 |
| −1 4 4 | 1.7935 | 50.87 | 2 | 223.9 | 10.8 | 78.3 | 27.3 |
| 5 0 2 | 1.7854 | 51.12 | 2 | 187.1 | 7.4 | 57.0 | 14.4 |
| 4 0 −2 | 1.7788 | 51.32 | 2 | 128.7 | 3.5 | 52.7 | 12.2 |
| 4 −1 4 | 1.7719 | 51.54 | 2 | 236.6 | 11.7 | 88.3 | 33.9 |
| 3 −2 4 | 1.7717 | 51.54 | 2 | 185.5 | 7.2 | 17.9 | 1.4 |
| −4 2 2 | 1.7386 | 52.60 | 2 | 122.2 | 3.0 | 67.5 | 19.2 |
| 2 −4 2 | 1.7259 | 53.02 | 2 | 80.4 | 1.3 | 51.9 | 11.2 |
| 0 5 0 | 1.7158 | 53.35 | 2 | 184.3 | 6.6 | 56.1 | 13.0 |
| 4 1 −2 | 1.6917 | 54.17 | 2 | 228.8 | 9.8 | 77.9 | 24.3 |
| 2 5 2 | 1.6909 | 54.20 | 2 | 198.6 | 7.3 | 29.4 | 3.5 |
| 1 4 −2 | 1.6854 | 54.39 | 2 | 201.1 | 7.5 | 67.2 | 18.0 |
| 0 2 6 | 1.6691 | 54.97 | 2 | 133.4 | 3.2 | 76.1 | 22.7 |
| 2 0 6 | 1.6584 | 55.35 | 2 | 161.4 | 4.6 | 63.8 | 15.8 |
| 3 2 6 | 1.6566 | 55.42 | 2 | 55.4 | 0.5 | 47.3 | 8.7 |
| −4 3 2 | 1.6244 | 56.61 | 2 | 216.3 | 7.9 | 93.6 | 32.8 |
| 0 3 6 | 1.6158 | 56.95 | 2 | 238.2 | 9.4 | 70.6 | 18.5 |
| 3 −4 2 | 1.6125 | 57.07 | 2 | 180.5 | 5.4 | 88.7 | 29.1 |
| 3 0 6 | 1.6013 | 57.51 | 2 | 168.0 | 4.6 | 54.2 | 10.7 |
| 3 3 6 | 1.5965 | 57.70 | 2 | 227.2 | 8.3 | 76.2 | 21.1 |
| 2 2 −4 | 1.5773 | 58.47 | 2 | 239.5 | 9.0 | 82.1 | 24.0 |
| 4 4 4 | 1.5772 | 58.47 | 2 | 255.1 | 10.2 | 96.7 | 33.3 |
| −1 2 6 | 1.5590 | 59.22 | 2 | 81.0 | 1.0 | 46.7 | 7.6 |
| 4 −4 0 | 1.5545 | 59.41 | 2 | 33.2 | 0.2 | 67.3 | 15.7 |
| 0 4 6 | 1.5174 | 61.01 | 2 | 92.6 | 1.2 | 69.6 | 16.2 |
| 3 −5 0 | 1.5034 | 61.64 | 2 | 143.7 | 2.9 | 46.9 | 7.2 |
| 4 0 6 | 1.5016 | 61.73 | 2 | 97.0 | 1.3 | 51.5 | 8.7 |
| 1 6 2 | 1.4865 | 62.42 | 2 | 121.9 | 2.0 | 67.5 | 14.7 |
| −3 5 2 | 1.4834 | 62.57 | 2 | 227.0 | 6.9 | 67.5 | 14.7 |
| 6 1 2 | 1.4810 | 62.68 | 2 | 104.2 | 1.5 | 61.3 | 12.1 |
| 5 −3 2 | 1.4737 | 63.03 | 2 | 185.3 | 4.6 | 66.1 | 13.9 |
| −2 5 4 | 1.4672 | 63.34 | 2 | 149.0 | 2.9 | 69.0 | 15.0 |
| 2 −5 2 | 1.4586 | 63.76 | 2 | 152.6 | 3.0 | 63.1 | 12.5 |
| 1 5 −2 | 1.4283 | 65.28 | 2 | 123.5 | 1.9 | 81.1 | 19.9 |
| 1 5 6 | 1.4267 | 65.36 | 2 | 110.6 | 1.5 | 67.9 | 13.9 |
| 6 −1 0 | 1.4222 | 65.59 | 2 | 94.9 | 1.1 | 53.7 | 8.7 |
| 4 −1 6 | 1.4203 | 65.69 | 2 | 25.6 | 0.1 | 50.8 | 7.8 |
| 4 5 4 | 1.4139 | 66.02 | 2 | 33.7 | 0.1 | 50.3 | 7.5 |
| 5 1 6 | 1.4137 | 66.03 | 2 | 78.2 | 0.7 | 61.3 | 11.2 |
| 5 4 4 | 1.4119 | 66.13 | 2 | 58.4 | 0.4 | 55.7 | 9.2 |
| 4 0 −4 | 1.4112 | 66.16 | 2 | 126.9 | 1.9 | 107.5 | 34.3 |
| 0 4 −4 | 1.4021 | 66.65 | 2 | 117.1 | 1.6 | 102.7 | 31.0 |
| 5 0 6 | 1.3813 | 67.79 | 2 | 151.2 | 2.6 | 65.1 | 12.2 |
| 4 1 7 | 1.3800 | 67.86 | 2 | 97.4 | 1.1 | 62.1 | 11.1 |
| 3 5 6 | 1.3739 | 68.21 | 2 | 89.4 | 0.9 | 64.9 | 12.0 |
| 5 −4 0 | 1.3726 | 68.28 | 2 | 49.1 | 0.3 | 57.6 | 9.4 |
| 5 3 6 | 1.3681 | 68.53 | 2 | 123.8 | 1.7 | 54.2 | 8.3 |
| 3 6 2 | 1.3497 | 69.60 | 2 | 28.2 | 0.1 | 58.3 | 9.4 |
| 6 3 2 | 1.3473 | 69.74 | 2 | 13.1 | 0.0 | 98.0 | 26.6 |
| −3 5 4 | 1.3440 | 69.94 | 2 | 6.9 | 0.0 | 50.2 | 6.9 |

### Limits

As a test, six supercells were drawn from the harmonic phonons' own distribution of displacements, with zero-point motion. This is the rms force that the harmonic constants miss in them, as a share of the whole, at the first of 100, 300 and 600 K where it passes 40%. The test's supercell is smaller than the phonons', and has harmonic constants of its own. A large share need not shift an element's mean frequency much.

| T (K) | All atoms of S4 | O | Cr | La |
| --- | --- | --- | --- | --- |
| 600 | 46% | 52% | 37% | 38% |

Texture, absorption, anomalous scattering and diffuse scattering are left out. In S4 46% of the rms force at 600 K isn't harmonic, so its values at that temperature and above are rough. No separate long-range electric term is added to the phonons, so the splitting of longitudinal from transverse optical modes is missing at Γ and rough near it.

## Local structure and the atoms' vibrations of polymorph S4

The phonons here are calculated in the learned interatomic potential that was used for the structure search.

Total scattering and X-ray absorption fine structure see distances between atoms, blurred by vibration. Neighbours tend to move together, so the blur is less than their separate motions would give. For two atoms joined by the unit vector d, the mean square relative displacement is σ² = d·U₁·d + d·U₂·d − 2⟨(d·u₁)(d·u₂)⟩, where U is an atom's own mean square displacement and the last term is summed over all the phonons with their phases.

### Polymorph S4

The phonons are the learned potential's, from a supercell of 3000 atoms and a mesh of 8×8×6 wave vectors. Distances are those of its static structure, with no thermal expansion.

#### Near contacts

Each row is a set of contacts that symmetry makes equal, in the first shell of its two elements. Two elements are listed if their shortest distance is within 1.25 times the larger of their nearest-neighbour distances. A shell ends at the widest gap in their distances that begins within 1.35 times the shortest. σ² is in Å². The last column is the share of the two atoms' separate motion at 300 K that their moving together removes.

| Pair | Length (Å) | In the primitive cell | σ² at 20 K | σ² at 100 K | σ² at 200 K | σ² at 300 K | σ² at 450 K | σ² at 600 K | Correlation |
| --- | --- | --- | --- | --- | --- | --- | --- | --- | --- |
| Cr–O | 1.585 | 1 | 0.0014 | 0.0014 | 0.0014 | 0.0014 | 0.0015 | 0.0017 | 95% |
| Cr–O | 1.587 | 1 | 0.0014 | 0.0014 | 0.0014 | 0.0014 | 0.0015 | 0.0017 | 96% |
| Cr–O | 1.608 | 1 | 0.0014 | 0.0014 | 0.0014 | 0.0015 | 0.0016 | 0.0018 | 93% |
| Cr–O | 1.608 | 1 | 0.0014 | 0.0014 | 0.0014 | 0.0015 | 0.0016 | 0.0018 | 93% |
| Cr–O | 1.610 | 1 | 0.0014 | 0.0014 | 0.0014 | 0.0015 | 0.0016 | 0.0018 | 93% |
| Cr–O | 1.612 | 1 | 0.0014 | 0.0014 | 0.0015 | 0.0015 | 0.0016 | 0.0018 | 94% |
| Cr–O | 1.613 | 1 | 0.0014 | 0.0015 | 0.0015 | 0.0015 | 0.0016 | 0.0018 | 93% |
| Cr–O | 1.613 | 1 | 0.0014 | 0.0014 | 0.0015 | 0.0015 | 0.0016 | 0.0018 | 93% |
| Cr–O | 1.616 | 1 | 0.0014 | 0.0014 | 0.0015 | 0.0015 | 0.0016 | 0.0018 | 91% |
| Cr–O | 1.617 | 1 | 0.0015 | 0.0015 | 0.0015 | 0.0015 | 0.0016 | 0.0019 | 95% |
| Cr–O | 1.617 | 1 | 0.0015 | 0.0015 | 0.0015 | 0.0015 | 0.0017 | 0.0019 | 91% |
| Cr–O | 1.618 | 1 | 0.0015 | 0.0015 | 0.0015 | 0.0015 | 0.0017 | 0.0019 | 93% |
| Cr–O | 1.619 | 1 | 0.0015 | 0.0015 | 0.0015 | 0.0015 | 0.0017 | 0.0019 | 94% |
| Cr–O | 1.619 | 1 | 0.0015 | 0.0015 | 0.0015 | 0.0015 | 0.0016 | 0.0019 | 92% |
| Cr–O | 1.620 | 1 | 0.0015 | 0.0015 | 0.0015 | 0.0015 | 0.0017 | 0.0019 | 92% |
| Cr–O | 1.620 | 1 | 0.0015 | 0.0015 | 0.0015 | 0.0015 | 0.0017 | 0.0019 | 93% |
| Cr–O | 1.621 | 1 | 0.0015 | 0.0015 | 0.0015 | 0.0015 | 0.0017 | 0.0019 | 91% |
| Cr–O | 1.621 | 1 | 0.0015 | 0.0015 | 0.0015 | 0.0015 | 0.0017 | 0.0019 | 95% |
| Cr–O | 1.622 | 1 | 0.0015 | 0.0015 | 0.0015 | 0.0015 | 0.0017 | 0.0019 | 94% |
| Cr–O | 1.623 | 1 | 0.0015 | 0.0015 | 0.0015 | 0.0015 | 0.0017 | 0.0019 | 92% |
| Cr–O | 1.624 | 1 | 0.0015 | 0.0015 | 0.0015 | 0.0015 | 0.0017 | 0.0019 | 91% |
| Cr–O | 1.625 | 1 | 0.0015 | 0.0015 | 0.0015 | 0.0015 | 0.0017 | 0.0019 | 92% |
| Cr–O | 1.625 | 1 | 0.0015 | 0.0015 | 0.0015 | 0.0015 | 0.0017 | 0.0019 | 95% |
| Cr–O | 1.626 | 1 | 0.0015 | 0.0015 | 0.0015 | 0.0016 | 0.0017 | 0.0019 | 95% |
| Cr–O | 1.627 | 1 | 0.0015 | 0.0015 | 0.0015 | 0.0016 | 0.0017 | 0.0019 | 94% |
| Cr–O | 1.628 | 1 | 0.0015 | 0.0015 | 0.0015 | 0.0016 | 0.0017 | 0.0019 | 95% |
| Cr–O | 1.635 | 1 | 0.0015 | 0.0015 | 0.0015 | 0.0016 | 0.0017 | 0.0019 | 94% |
| Cr–O | 1.643 | 1 | 0.0015 | 0.0015 | 0.0015 | 0.0016 | 0.0018 | 0.0020 | 93% |
| Cr–O | 1.694 | 1 | 0.0017 | 0.0017 | 0.0018 | 0.0019 | 0.0022 | 0.0025 | 90% |
| Cr–O | 1.695 | 1 | 0.0017 | 0.0017 | 0.0018 | 0.0019 | 0.0022 | 0.0025 | 90% |
| Cr–O | 1.696 | 1 | 0.0017 | 0.0017 | 0.0018 | 0.0019 | 0.0022 | 0.0025 | 90% |
| Cr–O | 1.699 | 1 | 0.0017 | 0.0018 | 0.0018 | 0.0019 | 0.0022 | 0.0026 | 90% |
| Cr–O | 1.753 | 1 | 0.0019 | 0.0020 | 0.0020 | 0.0022 | 0.0026 | 0.0031 | 91% |
| Cr–O | 1.753 | 1 | 0.0019 | 0.0020 | 0.0020 | 0.0022 | 0.0026 | 0.0031 | 91% |
| Cr–O | 1.756 | 1 | 0.0019 | 0.0019 | 0.0020 | 0.0022 | 0.0026 | 0.0031 | 90% |
| Cr–O | 1.759 | 1 | 0.0019 | 0.0020 | 0.0021 | 0.0022 | 0.0026 | 0.0031 | 91% |
| Cr–O | 1.760 | 1 | 0.0019 | 0.0020 | 0.0020 | 0.0022 | 0.0026 | 0.0031 | 90% |
| Cr–O | 1.760 | 1 | 0.0019 | 0.0020 | 0.0020 | 0.0022 | 0.0026 | 0.0031 | 90% |
| Cr–O | 1.762 | 1 | 0.0020 | 0.0020 | 0.0021 | 0.0022 | 0.0027 | 0.0032 | 91% |
| Cr–O | 1.763 | 1 | 0.0020 | 0.0020 | 0.0021 | 0.0022 | 0.0027 | 0.0032 | 91% |
| La–O | 2.452 | 1 | 0.0034 | 0.0038 | 0.0049 | 0.0064 | 0.0089 | 0.0116 | 66% |
| La–O | 2.462 | 1 | 0.0032 | 0.0037 | 0.0051 | 0.0068 | 0.0095 | 0.0123 | 67% |
| La–O | 2.464 | 1 | 0.0034 | 0.0039 | 0.0053 | 0.0072 | 0.0101 | 0.0131 | 67% |
| La–O | 2.464 | 1 | 0.0034 | 0.0039 | 0.0053 | 0.0070 | 0.0099 | 0.0128 | 69% |
| La–O | 2.472 | 1 | 0.0035 | 0.0040 | 0.0055 | 0.0073 | 0.0103 | 0.0134 | 67% |
| La–O | 2.472 | 1 | 0.0036 | 0.0040 | 0.0054 | 0.0072 | 0.0101 | 0.0131 | 65% |
| La–O | 2.477 | 1 | 0.0036 | 0.0040 | 0.0054 | 0.0071 | 0.0100 | 0.0130 | 64% |
| La–O | 2.481 | 1 | 0.0036 | 0.0041 | 0.0057 | 0.0077 | 0.0109 | 0.0142 | 64% |
| La–O | 2.486 | 1 | 0.0031 | 0.0037 | 0.0053 | 0.0072 | 0.0101 | 0.0132 | 61% |
| La–O | 2.488 | 1 | 0.0038 | 0.0043 | 0.0059 | 0.0080 | 0.0113 | 0.0147 | 65% |
| La–O | 2.489 | 1 | 0.0032 | 0.0039 | 0.0057 | 0.0078 | 0.0111 | 0.0144 | 65% |
| La–O | 2.494 | 1 | 0.0032 | 0.0038 | 0.0054 | 0.0074 | 0.0104 | 0.0135 | 60% |
| La–O | 2.495 | 1 | 0.0033 | 0.0039 | 0.0056 | 0.0076 | 0.0108 | 0.0141 | 60% |
| La–O | 2.498 | 1 | 0.0034 | 0.0040 | 0.0058 | 0.0078 | 0.0111 | 0.0145 | 64% |
| La–O | 2.503 | 1 | 0.0033 | 0.0040 | 0.0058 | 0.0079 | 0.0112 | 0.0146 | 59% |
| La–O | 2.505 | 1 | 0.0033 | 0.0039 | 0.0057 | 0.0077 | 0.0109 | 0.0142 | 60% |
| La–O | 2.506 | 1 | 0.0034 | 0.0041 | 0.0059 | 0.0080 | 0.0114 | 0.0149 | 63% |
| La–O | 2.511 | 1 | 0.0034 | 0.0040 | 0.0056 | 0.0076 | 0.0107 | 0.0140 | 57% |
| La–O | 2.515 | 1 | 0.0036 | 0.0044 | 0.0065 | 0.0089 | 0.0127 | 0.0165 | 62% |
| La–O | 2.516 | 1 | 0.0032 | 0.0039 | 0.0057 | 0.0078 | 0.0111 | 0.0144 | 60% |
| La–O | 2.519 | 1 | 0.0034 | 0.0041 | 0.0060 | 0.0081 | 0.0115 | 0.0150 | 59% |
| La–O | 2.531 | 1 | 0.0034 | 0.0042 | 0.0062 | 0.0085 | 0.0121 | 0.0158 | 59% |
| La–O | 2.538 | 1 | 0.0035 | 0.0045 | 0.0067 | 0.0093 | 0.0133 | 0.0174 | 56% |
| La–O | 2.540 | 1 | 0.0035 | 0.0042 | 0.0061 | 0.0084 | 0.0119 | 0.0156 | 59% |
| La–O | 2.547 | 1 | 0.0036 | 0.0046 | 0.0069 | 0.0095 | 0.0136 | 0.0178 | 59% |
| La–O | 2.549 | 1 | 0.0038 | 0.0048 | 0.0071 | 0.0099 | 0.0141 | 0.0185 | 55% |
| La–O | 2.550 | 1 | 0.0035 | 0.0043 | 0.0064 | 0.0088 | 0.0125 | 0.0163 | 53% |
| La–O | 2.558 | 1 | 0.0036 | 0.0046 | 0.0070 | 0.0097 | 0.0139 | 0.0182 | 51% |
| La–O | 2.562 | 1 | 0.0036 | 0.0047 | 0.0072 | 0.0099 | 0.0143 | 0.0187 | 51% |
| La–O | 2.562 | 1 | 0.0037 | 0.0046 | 0.0069 | 0.0095 | 0.0135 | 0.0177 | 53% |
| La–O | 2.589 | 1 | 0.0044 | 0.0054 | 0.0078 | 0.0107 | 0.0153 | 0.0200 | 48% |
| La–O | 2.610 | 1 | 0.0046 | 0.0058 | 0.0085 | 0.0117 | 0.0168 | 0.0221 | 45% |
| La–O | 2.656 | 1 | 0.0050 | 0.0065 | 0.0099 | 0.0139 | 0.0201 | 0.0264 | 42% |
| La–O | 2.673 | 1 | 0.0054 | 0.0073 | 0.0115 | 0.0162 | 0.0235 | 0.0310 | 40% |

Where a shell is narrow, a measurement sees its thermal σ² and the static variance of its lengths added together. By kind, and split at any gap of over 0.2 Å, these are:

| Pair | Contacts in the primitive cell | Mean length (Å) | Static variance (Å²) | Thermal σ² at 20 K (Å²) | At 300 K | Range of lengths (Å) | Range of σ² at 300 K |
| --- | --- | --- | --- | --- | --- | --- | --- |
| Cr–O | 40 | 1.654 | 0.0034 | 0.0016 | 0.0017 | 1.585 to 1.763 | 0.0014 to 0.0022 |
| La–O | 34 | 2.522 | 0.0027 | 0.0036 | 0.0086 | 2.452 to 2.673 | 0.0064 to 0.0162 |

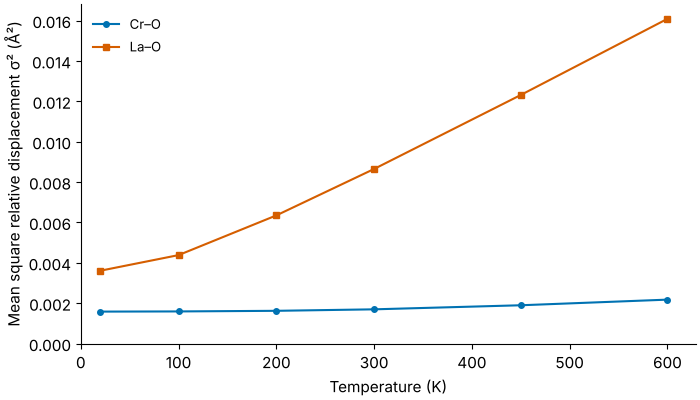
The mean σ² of each kind of near contact in S4. A stiff bond has a small value that rises slowly.

#### Pair distribution

Every pair within 13.5 Å adds a Gaussian of variance σ² at its distance. With ρᵢⱼ(r) the pairs of two elements per Å and per atom, each counted from both of its atoms, ρ the atoms per Å³ and w an element's weight, G(r) = Σ wᵢ·wⱼ·ρᵢⱼ(r)/(⟨w⟩²·r) − 4πr·ρ. Here ρ = 1/15.461. For X-rays w is taken as the atomic number, and for neutrons it is the natural element's scattering length in pymatgen's table. At 300 K, in 1/Å²:

| r (Å) | X-rays | neutrons |
| --- | --- | --- |
| 1.20 | −0.98 | −0.98 |
| 1.30 | −1.06 | −1.06 |
| 1.40 | −1.14 | −1.14 |
| 1.50 | −1.13 | −1.14 |
| 1.60 | 4.00 | 3.00 |
| 1.70 | 0.67 | 0.28 |
| 1.80 | −0.57 | −0.74 |
| 1.90 | −1.53 | −1.53 |
| 2.00 | −1.63 | −1.63 |
| 2.10 | −1.71 | −1.71 |
| 2.20 | −1.77 | −1.77 |
| 2.30 | −1.48 | −1.56 |
| 2.40 | 0.43 | −0.07 |
| 2.50 | 2.37 | 1.82 |
| 2.60 | 1.42 | 3.19 |
| 2.70 | −0.01 | 3.72 |
| 2.80 | −1.08 | 1.79 |
| 2.90 | −1.67 | 0.16 |
| 3.00 | −1.88 | −0.45 |
| 3.10 | −1.68 | −0.71 |
| 3.20 | −0.89 | −0.75 |
| 3.30 | −0.79 | −0.77 |
| 3.40 | −1.33 | −0.81 |
| 3.50 | −1.12 | −0.77 |
| 3.60 | −0.47 | −0.73 |
| 3.70 | −0.09 | −0.72 |
| 3.80 | 0.60 | −0.61 |
| 3.90 | 2.65 | −0.25 |
| 4.00 | 4.46 | 0.05 |
| 4.10 | 2.53 | −0.22 |
| 4.20 | −0.09 | −0.51 |
| 4.30 | −0.55 | −0.28 |
| 4.40 | −0.12 | 0.15 |
| 4.50 | 0.07 | 0.36 |
| 4.60 | 0.06 | 0.49 |
| 4.70 | 0.32 | 0.60 |
| 4.80 | 0.68 | 0.55 |
| 4.90 | 0.52 | 0.51 |
| 5.00 | 0.16 | 0.66 |
| 5.10 | −0.05 | 0.85 |
| 5.20 | −0.40 | 0.78 |
| 5.30 | −0.89 | 0.42 |
| 5.40 | −1.05 | 0.02 |
| 5.50 | −0.83 | −0.18 |
| 5.60 | −0.52 | −0.22 |
| 5.70 | −0.45 | −0.24 |
| 5.80 | −0.85 | −0.32 |
| 5.90 | −1.32 | −0.46 |
| 6.00 | −1.43 | −0.63 |
| 6.10 | −1.12 | −0.75 |
| 6.20 | −0.46 | −0.74 |
| 6.30 | 0.22 | −0.63 |
| 6.40 | 0.68 | −0.47 |
| 6.50 | 1.30 | −0.13 |
| 6.60 | 1.82 | 0.25 |
| 6.70 | 1.45 | 0.45 |
| 6.80 | 0.65 | 0.55 |
| 6.90 | 0.22 | 0.65 |
| 7.00 | 0.28 | 0.69 |
| 7.10 | 0.33 | 0.58 |
| 7.20 | −0.02 | 0.30 |
| 7.30 | −0.55 | −0.02 |
| 7.40 | −0.59 | −0.20 |
| 7.50 | −0.02 | −0.18 |
| 7.60 | 0.47 | −0.08 |
| 7.70 | 0.36 | −0.07 |
| 7.80 | 0.14 | −0.09 |
| 7.90 | 0.16 | −0.04 |
| 8.00 | 0.04 | 0.00 |

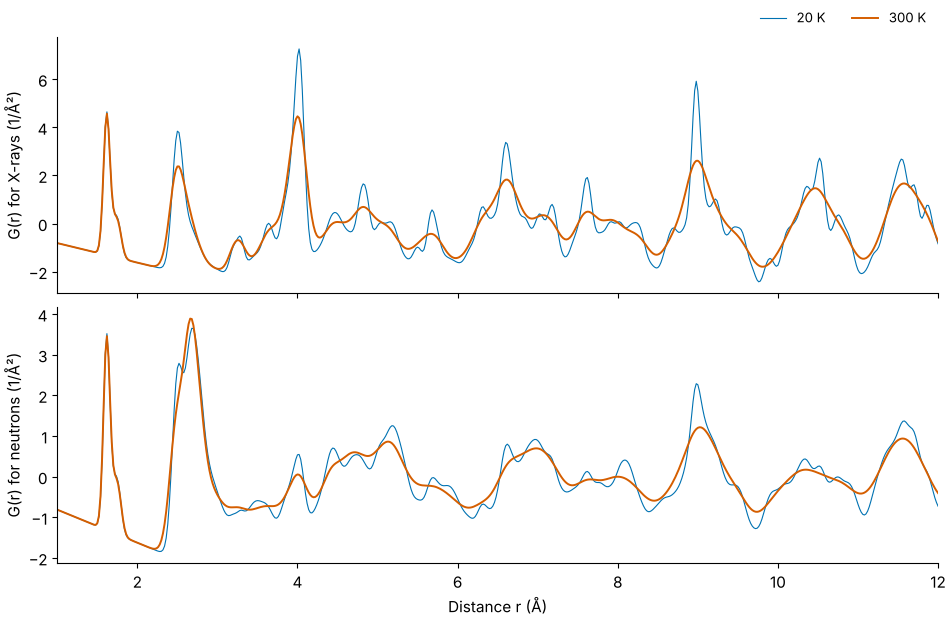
The reduced pair distribution function of S4 at 20 and 300 K, weighted for X-rays and for neutrons. The peaks' widths come from harmonic vibration alone, with no instrument's blur.

#### Kinetic energies and isotopes

An atom's kinetic energy K is half of its share of every mode's energy, and its mean force constant is its mass times its mean square angular frequency. K exceeds the classical 3kT/2 by an amount that, when hot, goes as the force constant over the mass, so among one element's sites the stiffest draws the heavy isotopes most. Modes too soft to count elsewhere are given their classical energy here. For a nominal isotope one unit heavier than the element's mean mass m, whether or not it has one, ln β = (K/kT − 3/2)/(m + 1), to first order in the mass. For the first site below at 300 K that is (55.042/25.852 − 1.5)/(16.00 + 1) = 37.01×10⁻³. Between two phases at equilibrium the difference of their 1000 ln β is the vibrational part of the fractionation, per thousand. In the heaviest elements the nucleus's size matters more.

| Element | Atoms | Nearest neighbour (Å) | K at 20 K (meV) | K at 300 K | K at 600 K | Force constant (N/m) | 1000 ln β at 300 K | At 600 K |
| --- | --- | --- | --- | --- | --- | --- | --- | --- |
| O | 1 | 1.625 | 38.330 | 55.042 | 87.002 | 256 | 37.01 | 10.75 |
| O | 1 | 1.621 | 39.299 | 55.565 | 87.320 | 265 | 38.20 | 11.11 |
| O | 1 | 1.643 | 37.864 | 54.789 | 86.800 | 249 | 36.43 | 10.52 |
| O | 1 | 1.628 | 38.762 | 55.346 | 87.157 | 260 | 37.70 | 10.92 |
| O | 1 | 1.617 | 38.651 | 55.551 | 87.343 | 266 | 38.17 | 11.14 |
| O | 1 | 1.623 | 38.509 | 55.193 | 87.103 | 259 | 37.35 | 10.86 |
| O | 1 | 1.627 | 39.123 | 55.505 | 87.246 | 262 | 38.06 | 11.03 |
| O | 1 | 1.585 | 38.932 | 56.333 | 87.950 | 284 | 39.95 | 11.83 |
| O | 1 | 1.608 | 39.612 | 56.087 | 87.703 | 276 | 39.39 | 11.54 |
| O | 1 | 1.610 | 40.092 | 56.256 | 87.788 | 278 | 39.77 | 11.64 |
| O | 1 | 1.618 | 38.457 | 55.341 | 87.222 | 262 | 37.69 | 11.00 |
| O | 1 | 1.613 | 39.143 | 55.708 | 87.451 | 269 | 38.53 | 11.26 |
| O | 1 | 1.694 | 38.374 | 53.860 | 86.028 | 225 | 34.32 | 9.64 |
| O | 1 | 1.753 | 41.793 | 56.037 | 87.259 | 258 | 39.27 | 11.04 |
| O | 1 | 1.624 | 38.633 | 55.225 | 87.109 | 259 | 37.43 | 10.87 |
| O | 1 | 1.622 | 38.135 | 55.385 | 87.249 | 263 | 37.79 | 11.03 |
| O | 1 | 1.756 | 41.683 | 56.091 | 87.309 | 260 | 39.40 | 11.10 |
| O | 1 | 1.695 | 40.013 | 54.517 | 86.369 | 234 | 35.81 | 10.03 |
| O | 1 | 1.617 | 39.833 | 55.912 | 87.531 | 270 | 38.99 | 11.35 |
| O | 1 | 1.620 | 38.699 | 55.279 | 87.157 | 260 | 37.55 | 10.92 |
| O | 1 | 1.699 | 39.428 | 54.076 | 86.106 | 227 | 34.81 | 9.73 |
| O | 1 | 1.619 | 38.785 | 55.426 | 87.238 | 262 | 37.88 | 11.02 |
| O | 1 | 1.625 | 38.658 | 55.416 | 87.227 | 262 | 37.86 | 11.00 |
| O | 1 | 1.616 | 39.124 | 55.789 | 87.509 | 271 | 38.71 | 11.32 |
| O | 1 | 1.626 | 38.542 | 55.206 | 87.079 | 258 | 37.38 | 10.84 |
| O | 1 | 1.635 | 38.649 | 55.385 | 87.170 | 260 | 37.79 | 10.94 |
| O | 1 | 1.620 | 39.194 | 55.593 | 87.349 | 266 | 38.26 | 11.14 |
| O | 1 | 1.612 | 39.015 | 55.710 | 87.459 | 269 | 38.53 | 11.27 |
| O | 1 | 1.608 | 39.623 | 56.078 | 87.694 | 276 | 39.37 | 11.53 |
| O | 1 | 1.613 | 39.628 | 56.032 | 87.649 | 274 | 39.26 | 11.48 |
| O | 1 | 1.696 | 38.673 | 53.969 | 86.078 | 227 | 34.57 | 9.70 |
| O | 1 | 1.760 | 41.275 | 55.791 | 87.124 | 255 | 38.71 | 10.89 |
| O | 1 | 1.619 | 38.805 | 55.537 | 87.331 | 265 | 38.14 | 11.12 |
| O | 1 | 1.621 | 38.643 | 55.532 | 87.327 | 265 | 38.12 | 11.12 |
| O | 1 | 1.753 | 41.438 | 55.969 | 87.251 | 258 | 39.12 | 11.03 |
| O | 1 | 1.587 | 38.639 | 56.204 | 87.865 | 282 | 39.65 | 11.73 |
| Cr | 1 | 1.617 | 39.739 | 56.697 | 88.021 | 923 | 13.08 | 3.82 |
| Cr | 1 | 1.612 | 40.184 | 56.898 | 88.149 | 935 | 13.23 | 3.87 |
| Cr | 1 | 1.608 | 39.892 | 56.823 | 88.094 | 929 | 13.17 | 3.85 |
| Cr | 1 | 1.613 | 39.949 | 56.851 | 88.110 | 931 | 13.19 | 3.85 |
| Cr | 1 | 1.585 | 40.235 | 57.166 | 88.294 | 947 | 13.42 | 3.92 |
| Cr | 1 | 1.608 | 40.099 | 56.899 | 88.144 | 934 | 13.23 | 3.86 |
| Cr | 1 | 1.610 | 40.106 | 56.907 | 88.152 | 935 | 13.23 | 3.87 |
| Cr | 1 | 1.617 | 39.997 | 56.814 | 88.090 | 929 | 13.16 | 3.84 |
| Cr | 1 | 1.613 | 39.858 | 56.762 | 88.061 | 926 | 13.13 | 3.83 |
| Cr | 1 | 1.587 | 40.123 | 57.140 | 88.281 | 945 | 13.40 | 3.91 |
| La | 1 | 2.452 | 11.676 | 40.251 | 78.308 | 167 | 0.41 | 0.10 |
| La | 1 | 2.464 | 11.621 | 40.225 | 78.295 | 164 | 0.40 | 0.10 |
| La | 1 | 2.462 | 11.657 | 40.211 | 78.287 | 162 | 0.40 | 0.10 |
| La | 1 | 2.464 | 11.396 | 40.174 | 78.268 | 158 | 0.39 | 0.10 |

### Limits

As a test, six supercells were drawn from the harmonic phonons' own distribution of displacements, with zero-point motion. This is the rms force that the harmonic constants miss in them, as a share of the whole, at the first of 100, 300 and 600 K where it passes 40%. The test's supercell is smaller than the phonons', and has harmonic constants of its own. A large share need not shift an element's mean frequency much.

| T (K) | All atoms of S4 | O | Cr | La |
| --- | --- | --- | --- | --- |
| 600 | 46% | 52% | 37% | 38% |

The motion is harmonic, so the peaks are symmetric. These values have no error bar of their own. In S4 46% of the rms force at 600 K isn't harmonic, so its values at that temperature and above are rough. No separate long-range electric term is added to the phonons, so the splitting of longitudinal from transverse optical modes is missing at Γ and rough near it.

## Optical properties of La2Cr5O18 in polymorph S4

It is one ordered structure, in space group P1.

#### Set-up

The cell has 50 atoms, and these vectors in Å, which fix the axes x, y and z and all fractional coordinates: a₁ = (8.9765, -0.0160, -0.0236); a₂ = (0.4086, 8.9161, -0.0147); a₃ = (3.1666, 2.8375, 9.4959). The ground state is that of r²SCAN+rVV10 in VASP, at 600 eV on a 2×2×2 mesh, with 400 valence electrons.

```
       N       E                     dE             d eps       ncg     rms          rms(c)
DAV:   1     0.135030229375E+05    0.13503E+05   -0.13191E+05  6952   0.460E+03
DAV:   2     0.575947047921E+04   -0.77436E+04   -0.69024E+04  5576   0.192E+03
DAV:   3     0.166371648488E+04   -0.40958E+04   -0.37416E+04  7080   0.108E+03
DAV:   4     0.927780183285E+02   -0.15709E+04   -0.14375E+04  7784   0.707E+02
DAV:   5    -0.520117370033E+03   -0.61290E+03   -0.53702E+03  7872   0.460E+02
DAV:   6    -0.810470356818E+03   -0.29035E+03   -0.26429E+03  7720   0.316E+02    0.118E+02
DAV:   7    -0.704701204122E+03    0.10577E+03   -0.10431E+03  7912   0.232E+02    0.105E+02
DAV:   8    -0.639124191790E+03    0.65577E+02   -0.25857E+02  7840   0.153E+02    0.864E+01
DAV:   9    -0.687427451519E+03   -0.48303E+02   -0.12158E+03  7408   0.284E+02    0.110E+02
DAV:  10    -0.639273524510E+03    0.48154E+02   -0.40198E+02  7936   0.239E+02    0.872E+01
DAV:  11    -0.768960150338E+03   -0.12969E+03   -0.12830E+02  6720   0.145E+02    0.138E+02
DAV:  12    -0.649530919719E+03    0.11943E+03   -0.80699E+01  6280   0.172E+02    0.912E+01
DAV:  13    -0.602643469567E+03    0.46887E+02   -0.21031E+02  6624   0.303E+02    0.317E+01
DAV:  14    -0.651780216454E+03   -0.49137E+02   -0.42427E+02  7928   0.165E+02    0.474E+01
DAV:  15    -0.636979836019E+03    0.14800E+02   -0.75089E+01  6976   0.823E+01    0.411E+01
DAV:  16    -0.635379531026E+03    0.16003E+01   -0.24871E+01  7936   0.255E+01    0.421E+01
DAV:  17    -0.635693131020E+03   -0.31360E+00   -0.60684E+00  7936   0.219E+01    0.440E+01
DAV:  18    -0.615857584859E+03    0.19836E+02   -0.88775E+00  6800   0.393E+01    0.327E+01
DAV:  19    -0.618499575310E+03   -0.26420E+01   -0.56343E+00  7880   0.208E+01    0.322E+01
DAV:  20    -0.618255790703E+03    0.24378E+00   -0.12459E+00  7792   0.830E+00    0.316E+01
DAV:  21    -0.621268561658E+03   -0.30128E+01   -0.35127E-01  7320   0.923E+00    0.330E+01
DAV:  22    -0.619819850534E+03    0.14487E+01   -0.29609E+00  7872   0.131E+01    0.333E+01
DAV:  23    -0.630438268763E+03   -0.10618E+02   -0.88342E+00  7936   0.222E+01    0.403E+01
DAV:  24    -0.627242370739E+03    0.31959E+01   -0.15463E+00  7344   0.151E+01    0.389E+01
DAV:  25    -0.622224425412E+03    0.50179E+01   -0.15761E+00  7912   0.841E+00    0.354E+01
DAV:  26    -0.610986627652E+03    0.11238E+02   -0.13141E+01  7936   0.269E+01    0.247E+01
DAV:  27    -0.613716739972E+03   -0.27301E+01   -0.25129E+00  7512   0.179E+01    0.267E+01
DAV:  28    -0.609256738770E+03    0.44600E+01   -0.30774E+00  7920   0.188E+01    0.246E+01
DAV:  29    -0.608378037722E+03    0.87870E+00   -0.19476E+00  7888   0.129E+01    0.248E+01
DAV:  30    -0.609111961545E+03   -0.73392E+00   -0.18068E+00  7928   0.853E+00    0.255E+01
DAV:  31    -0.608520531582E+03    0.59143E+00   -0.58126E-01  7520   0.704E+00    0.249E+01
DAV:  32    -0.608243957511E+03    0.27657E+00   -0.26723E-01  7936   0.351E+00    0.242E+01
DAV:  33    -0.607241816209E+03    0.10021E+01   -0.29384E-01  7936   0.528E+00    0.230E+01
DAV:  34    -0.605413981582E+03    0.18278E+01   -0.12169E+00  7792   0.744E+00    0.186E+01
DAV:  35    -0.605197124124E+03    0.21686E+00   -0.57972E-01  7912   0.641E+00    0.164E+01
DAV:  36    -0.604116724235E+03    0.10804E+01   -0.11364E+00  7936   0.722E+00    0.128E+01
DAV:  37    -0.604406148834E+03   -0.28942E+00   -0.42870E-01  7680   0.696E+00    0.133E+01
DAV:  38    -0.604358495528E+03    0.47653E-01   -0.20315E-01  7936   0.290E+00    0.131E+01
DAV:  39    -0.603549008640E+03    0.80949E+00   -0.26856E-01  7488   0.627E+00    0.109E+01
DAV:  40    -0.603637735077E+03   -0.88726E-01   -0.19064E-01  7880   0.399E+00    0.110E+01
DAV:  41    -0.603298651803E+03    0.33908E+00   -0.14706E-01  6912   0.470E+00    0.964E+00
DAV:  42    -0.602449817700E+03    0.84883E+00   -0.47551E-01  6704   0.109E+01    0.626E+00
DAV:  43    -0.602497885270E+03   -0.48068E-01   -0.11990E+00  7936   0.630E+00    0.536E+00
DAV:  44    -0.602443773122E+03    0.54112E-01   -0.39131E-01  7712   0.613E+00    0.405E+00
DAV:  45    -0.602450254320E+03   -0.64812E-02   -0.25437E-01  7936   0.476E+00    0.369E+00
DAV:  46    -0.602475474081E+03   -0.25220E-01   -0.20079E-01  7936   0.405E+00    0.371E+00
DAV:  47    -0.602464745076E+03    0.10729E-01   -0.70367E-02  7480   0.364E+00    0.354E+00
DAV:  48    -0.602461323934E+03    0.34211E-02   -0.29021E-02  7728   0.136E+00    0.272E+00
DAV:  49    -0.602457806386E+03    0.35175E-02   -0.18995E-02  7888   0.150E+00    0.191E+00
DAV:  50    -0.602456533369E+03    0.12730E-02   -0.25991E-02  7936   0.162E+00    0.127E+00
DAV:  51    -0.602452506463E+03    0.40269E-02   -0.12087E-02  6760   0.245E+00    0.118E+00
DAV:  52    -0.602496193118E+03   -0.43687E-01   -0.63822E-02  6288   0.415E+00    0.259E+00
DAV:  53    -0.602498782059E+03   -0.25889E-02   -0.81400E-02  7904   0.220E+00    0.285E+00
DAV:  54    -0.602502518756E+03   -0.37367E-02   -0.18552E-02  7768   0.113E+00    0.288E+00
DAV:  55    -0.602507101713E+03   -0.45830E-02   -0.86166E-03  7760   0.769E-01    0.288E+00
DAV:  56    -0.602501185944E+03    0.59158E-02   -0.32695E-03  7504   0.582E-01    0.275E+00
DAV:  57    -0.602446494577E+03    0.54691E-01   -0.51507E-02  6136   0.458E+00    0.735E-01
DAV:  58    -0.602452256579E+03   -0.57620E-02   -0.59174E-02  7912   0.211E+00    0.512E-01
DAV:  59    -0.602453150698E+03   -0.89412E-03   -0.12174E-02  7512   0.163E+00    0.559E-01
DAV:  60    -0.602463897875E+03   -0.10747E-01   -0.10683E-02  6912   0.131E+00    0.114E+00
DAV:  61    -0.602460079499E+03    0.38184E-02   -0.80118E-03  7744   0.998E-01    0.985E-01
DAV:  62    -0.602454068858E+03    0.60106E-02   -0.16138E-03  6536   0.677E-01    0.586E-01
DAV:  63    -0.602454415872E+03   -0.34701E-03   -0.20921E-03  7536   0.486E-01    0.570E-01
DAV:  64    -0.602455634840E+03   -0.12190E-02   -0.73715E-04  5864   0.346E-01    0.672E-01
DAV:  65    -0.602454313982E+03    0.13209E-02   -0.19975E-03  7672   0.365E-01    0.581E-01
DAV:  66    -0.602452964612E+03    0.13494E-02   -0.13878E-03  7104   0.390E-01    0.476E-01
DAV:  67    -0.602451635302E+03    0.13293E-02   -0.72393E-04  5896   0.492E-01    0.284E-01
DAV:  68    -0.602451288677E+03    0.34662E-03   -0.15159E-03  7120   0.267E-01    0.182E-01
DAV:  69    -0.602451327830E+03   -0.39152E-04   -0.92895E-04  6400   0.271E-01    0.168E-01
DAV:  70    -0.602451183038E+03    0.14479E-03   -0.77120E-04  6400   0.236E-01    0.110E-01
DAV:  71    -0.602451172152E+03    0.10886E-04   -0.31655E-04  5832   0.204E-01    0.962E-02
DAV:  72    -0.602451074922E+03    0.97230E-04   -0.14639E-04  4080   0.225E-01    0.413E-02
DAV:  73    -0.602451100513E+03   -0.25591E-04   -0.20001E-04  5000   0.152E-01    0.372E-02
DAV:  74    -0.602451093556E+03    0.69574E-05   -0.48909E-05  3552   0.104E-01
   1 F= -.60245109E+03 E0= -.60245109E+03  d E =-.695983E-60
```

Its density was then held while many empty bands were found on other meshes. ε₂ is the sum of the squared dipoles of all the vertical transitions at each energy, broadened by Gaussians of 0.1 eV, since tetrahedra need too much memory in so large a cell. This treats electrons and holes as independent, so it has no excitons, no local fields and no transitions that need a phonon. These are the optical run's main settings.

```
ENCUT = 600
NBANDS = 418
ISMEAR = 0
SIGMA = 0.1
METAGGA = R2SCAN
LUSE_VDW = True
BPARAM = 11.95
CPARAM = 0.0093
ICHARG = 11
LOPTICS = True
OMEGAMAX = 120
NEDOS = 12001
CSHIFT = 1e-06
```

#### Convergence

On the 2×2×2 mesh VASP's real part begins with the static tensor:

```
  frequency dependent      REAL DIELECTRIC FUNCTION (independent particle, no local field effects) density-density
     E(ev)        X           Y           Z
    0.000000    4.991892    4.965033    4.881701
```

On the 3×3×3 mesh VASP's real part begins with the static tensor:

```
  frequency dependent      REAL DIELECTRIC FUNCTION (independent particle, no local field effects) density-density
     E(ev)        X           Y           Z
    0.000000    4.991664    4.965402    4.881515
```

| Mesh | Distinct points | Bands | Complete to (eV) | Least direct gap (eV) | ε₁(0) along x | Along y | Along z | Mean |
| --- | --- | --- | --- | --- | --- | --- | --- | --- |
| 2×2×2 | 8 | 432 | 24.04 | 2.534 | 4.991 | 4.964 | 4.881 | 4.945 |
| 3×3×3 | 14 | 432 | 24.06 | 2.532 | 4.991 | 4.964 | 4.881 | 4.945 |

A run is complete up to its top band's lowest level, measured from the valence top. VASP rounds the number of bands up to suit its processors, so two meshes can have unlike numbers. The finer mesh is the one used from here on. As a check, the static limit was also summed directly from the dipoles at the mesh's points, as ε = 1 + (8π e²/V) Σ w r²/ΔE, where r² is the squared dipole as a mean over x, y and z, with e² = 14.400 eV Å, V = 761.09 Å³ and w each point's weight with its spins. That gives 4.945, against 4.946 from VASP. Up to 22 eV, where both runs are complete, this sum is 4.804 on the coarser mesh and 4.804 on the finer. The table shows how this sum and the oscillator strengths build up with the transitions' energy.

| Up to (eV) | ε₁(0) so far | Electrons' worth of strength |
| --- | --- | --- |
| 3 | 1.117 | 0.53 |
| 4 | 2.056 | 6.96 |
| 5 | 2.661 | 13.68 |
| 6 | 3.159 | 21.93 |
| 7 | 3.578 | 31.79 |
| 8 | 3.939 | 42.91 |
| 9 | 4.162 | 51.76 |
| 10 | 4.284 | 57.78 |
| 12 | 4.416 | 66.48 |
| 14 | 4.522 | 76.30 |
| 16 | 4.588 | 84.55 |
| 18 | 4.657 | 95.45 |
| 20 | 4.727 | 109.55 |
| 22 | 4.804 | 128.30 |
| 24 | 4.887 | 152.08 |
| 26 | 4.910 | 160.07 |
| 28 | 4.921 | 164.36 |
| 30 | 4.924 | 165.72 |
| all | 4.945 | 190.40 |

A complete set of bands would give about the cell's 400 electrons, so 210 are missing, all in transitions above 24.06 eV. One electron's strength at the energy ΔE adds (4π e² ħ²/mV)/ΔE² = 1.81 eV²/ΔE² to the static permittivity. So the permittivity here is too low, by at most 210 × 1.81/24.06² = 0.66, and by less as far as those transitions lie higher.

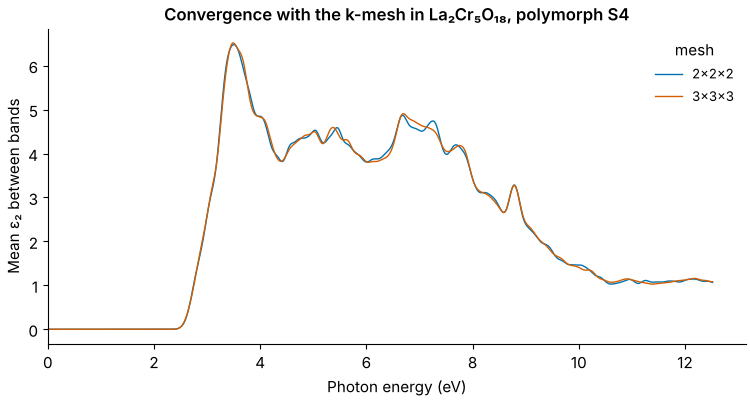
The mean ε₂ of transitions between bands on each k-mesh, as calculated, with no shift and no further smoothing.

#### The gap

The band edges were sought on the finer mesh and in a further run at the held density, at Γ and at the band edges' own points. These are VASP's levels in eV round the gap, where the edges and the least direct gap lie.

```
 k-point     2 :      -0.3333    0.3333    0.0000
  band No.  band energies     occupation
    199       0.7451      2.00000
    200       0.7889      2.00000
    201       3.4454      0.00000
    202       3.4695      0.00000
 k-point     3 :       0.0000    0.0000    0.0000
  band No.  band energies     occupation
    199       0.7463      2.00000
    200       0.7508      2.00000
    201       3.2930      0.00000
    202       3.3710      0.00000
 k-point     1 :       0.0000    0.0000    0.3333
  band No.  band energies     occupation
    199       0.7419      2.00000
    200       0.7834      2.00000
    201       3.3151      0.00000
    202       3.3714      0.00000
```

So r²SCAN+rVV10 has the valence top at (-0.333, 0.333, 0) and the conduction bottom at Γ, and its gap is 3.2930 − 0.7889 = 2.504 eV. The least direct gap is 2.532 eV, at (0, 0, 0.333).

A semilocal functional tends to make gaps too narrow, so the levels were calculated again in the hybrid HSE06. A gap needs fewer k-points than a spectrum does. It was run at 500 eV on a 2×2×2 mesh, with the band edges' own points added at no weight where the mesh lacks them. r²SCAN was run first with the same settings and no rVV10, to give the starting orbitals and a gap to compare with.

```
 k-point     4 :       0.5000    0.5000    0.0000
  band No.  band energies     occupation
    199       0.7608      2.00000
    200       0.8089      2.00000
    201       3.4828      0.00000
    202       3.5408      0.00000
 k-point     1 :       0.0000    0.0000    0.0000
  band No.  band energies     occupation
    199       0.7603      2.00000
    200       0.7654      2.00000
    201       3.3082      0.00000
    202       3.3852      0.00000
 k-point     5 :       0.0000    0.0000    0.5000
  band No.  band energies     occupation
    199       0.7564      2.00000
    200       0.8060      2.00000
    201       3.3417      0.00000
    202       3.3811      0.00000
```

Its gap is 3.3082 − 0.8089 = 2.499 eV, and its least direct gap among these few points 2.536 eV. The hybrid then took these settings and cycles.

```
ENCUT = 500
NBANDS = 240
GGA = PE
LHFCALC = True
HFSCREEN = 0.20787
PRECFOCK = Fast
```

```
       N       E                     dE             d eps       ncg     rms          rms(c)
DAV:   1    -0.511111007782E+03   -0.51111E+03   -0.57090E+00  5600   0.382E+01    0.589E+00
DAV:   2    -0.510817385867E+03    0.29362E+00   -0.45736E+00  8064   0.240E+01    0.223E+00
DAV:   3    -0.511062987810E+03   -0.24560E+00   -0.10107E+00  8640   0.934E+00    0.317E+00
DAV:   4    -0.510995426359E+03    0.67561E-01   -0.15457E-01  7520   0.625E+00    0.224E+00
DAV:   5    -0.511013728149E+03   -0.18302E-01   -0.14729E-01  8608   0.244E+00    0.174E+00
DAV:   6    -0.511006642472E+03    0.70857E-02   -0.33686E-02  6640   0.314E+00    0.121E+00
DAV:   7    -0.511008478292E+03   -0.18358E-02   -0.17839E-02  5808   0.112E+00    0.970E-01
DAV:   8    -0.511007269786E+03    0.12085E-02   -0.26022E-03  4048   0.114E+00    0.736E-01
DAV:   9    -0.511007031566E+03    0.23822E-03   -0.15051E-03  3504   0.627E-01
   1 F= -.51100703E+03 E0= -.51100703E+03  d E =-.240385E-42
```

These are its levels at every point that was run.

```
 k-point     1 :       0.0000    0.0000    0.0000
  band No.  band energies     occupation
    199       0.0515      2.00000
    200       0.0642      2.00000
    201       3.7332      0.00000
    202       3.8171      0.00000
 k-point     2 :       0.5000    0.0000    0.0000
  band No.  band energies     occupation
    199       0.0414      2.00000
    200       0.0606      2.00000
    201       3.8223      0.00000
    202       3.9431      0.00000
 k-point     3 :       0.0000    0.5000    0.0000
  band No.  band energies     occupation
    199       0.0441      2.00000
    200       0.0861      2.00000
    201       3.8509      0.00000
    202       3.8770      0.00000
 k-point     4 :       0.5000    0.5000    0.0000
  band No.  band energies     occupation
    199       0.0651      2.00000
    200       0.0994      2.00000
    201       3.9218      0.00000
    202       3.9986      0.00000
 k-point     5 :       0.0000    0.0000    0.5000
  band No.  band energies     occupation
    199       0.0532      2.00000
    200       0.1034      2.00000
    201       3.7689      0.00000
    202       3.8090      0.00000
 k-point     6 :       0.5000    0.0000    0.5000
  band No.  band energies     occupation
    199       0.0562      2.00000
    200       0.0797      2.00000
    201       3.8762      0.00000
    202       3.9112      0.00000
 k-point     7 :       0.0000    0.5000    0.5000
  band No.  band energies     occupation
    199       0.0554      2.00000
    200       0.0986      2.00000
    201       3.8584      0.00000
    202       3.8990      0.00000
 k-point     8 :       0.5000    0.5000    0.5000
  band No.  band energies     occupation
    199       0.0392      2.00000
    200       0.0457      2.00000
    201       3.9461      0.00000
    202       3.9598      0.00000
 k-point     9 :      -0.3333    0.3333    0.0000
  band No.  band energies     occupation
    199       0.0633      2.00000
    200       0.0926      2.00000
    201       3.8975      0.00000
    202       3.9303      0.00000
```

The valence top lies at (0, 0, 0.5) and the conduction bottom at Γ, so the gap is 3.7332 − 0.1034 = 3.630 eV. Among these points the least direct gap is 3.666 eV, at (0, 0, 0.5). At the same settings the hybrid thus changes the gap by +1.131 eV. Those settings, with no rVV10, a lower cutoff and fewer points, take the gap from r²SCAN+rVV10's 2.504 to 2.499 eV, which no error bar here covers. Against the gap of the spectrum's own bands, HSE06's lies 3.6298 − 2.5041 = 1.1257 eV higher. Moving all their empty levels up by that puts their least direct gap at 2.532 + 1.126 = 3.66 eV.

For an error bar both were run again on a 1×1×1 mesh. First r²SCAN, then HSE06:

```
 k-point     2 :      -0.3333    0.3333    0.0000
  band No.  band energies     occupation
    199       0.7595      2.00000
    200       0.8023      2.00000
    201       3.4601      0.00000
    202       3.4847      0.00000
 k-point     1 :       0.0000    0.0000    0.0000
  band No.  band energies     occupation
    199       0.7608      2.00000
    200       0.7650      2.00000
    201       3.3084      0.00000
    202       3.3860      0.00000
```

```
 k-point     2 :      -0.3333    0.3333    0.0000
  band No.  band energies     occupation
    199       0.0683      2.00000
    200       0.0977      2.00000
    201       3.8941      0.00000
    202       3.9281      0.00000
 k-point     1 :       0.0000    0.0000    0.0000
  band No.  band energies     occupation
    199       0.0423      2.00000
    200       0.0552      2.00000
    201       3.7428      0.00000
    202       3.8244      0.00000
```

Here the gaps are 3.3084 − 0.8023 = 2.506 eV and 3.7428 − 0.0977 = 3.645 eV, so the hybrid's change is +1.139 eV. HSE06's gaps on the two meshes differ by |3.6298 − 3.6451| = 0.0153 eV.

Spin–orbit coupling was left out, since no p, d or f shell of arsenic or a heavier element makes up 5% of either band edge.

#### Which transitions are allowed

A transition's oscillator strength along an axis is f = ΔE |r|² / (ħ²/2m), with r the dipole between its two states, read from VASP's file WAVEDER. It is added up over degenerate levels, for one spin. ħ²/2m is 3.810 eV Å². Here and below, physical constants are CODATA's. V1 is the highest filled band and C1 the lowest empty one. Here a transition counts as allowed if f reaches 0.05 along some axis, as forbidden if it stays under 0.001, and as weak in between. These are the lowest at the points of the further run, among those from at most the 11 highest filled bands to at most the 7 lowest empty ones, with r²SCAN+rVV10's own energies.

At (0, 0, 0.333):

| ΔE (eV) | From | To | r² along x, y, z (Å²) | f along x | f along y | f along z | Kind |
| --- | --- | --- | --- | --- | --- | --- | --- |
| 2.532 | V1 (O p 96%) | C1 (Cr d 71% and O p 24%) | 0.0020, 0.0084, 0.0019 | 0.0013 | 0.0056 | 0.0012 | weak |
| 2.573 | V2 (O p 96%) | C1 (Cr d 71% and O p 24%) | 0.0216, 0.0036, 0.0061 | 0.0146 | 0.0024 | 0.0041 | weak |
| 2.588 | V1 (O p 96%) | C2 (Cr d 71% and O p 24%) | 0.0066, 0.0015, 0.0015 | 0.0045 | 0.0010 | 0.0010 | weak |
| 2.591 | V3 (O p 96%) | C1 (Cr d 71% and O p 24%) | 0.0001, 0.0048, 0.0007 | 0.0001 | 0.0032 | 0.0005 | weak |
| 2.626 | V4 (O p 97%) | C1 (Cr d 71% and O p 24%) | 0.0276, 0.0031, 0.0007 | 0.0191 | 0.0021 | 0.0005 | weak |
| 2.630 | V2 (O p 96%) | C2 (Cr d 71% and O p 24%) | 0.0112, 0.0051, 0.0105 | 0.0077 | 0.0035 | 0.0072 | weak |
| 2.648 | V3 (O p 96%) | C2 (Cr d 71% and O p 24%) | 0.0210, 0.0018, 0.0011 | 0.0146 | 0.0012 | 0.0008 | weak |
| 2.682 | V4 (O p 97%) | C2 (Cr d 71% and O p 24%) | 0.0135, 0.0014, 0.0009 | 0.0095 | 0.0010 | 0.0006 | weak |
| 2.694 | V5 (O p 97%) | C1 (Cr d 71% and O p 24%) | 0.0054, 0.0093, 0.0115 | 0.0039 | 0.0066 | 0.0081 | weak |
| 2.729 | V6 (O p 97%) | C1 (Cr d 71% and O p 24%) | 0.0006, 0.0078, 0.0012 | 0.0004 | 0.0056 | 0.0009 | weak |
| 2.750 | V5 (O p 97%) | C2 (Cr d 71% and O p 24%) | 0.0232, 0.0287, 0.0074 | 0.0167 | 0.0207 | 0.0053 | weak |
| 2.766 | V1 (O p 96%) | C3 (Cr d 68% and O p 28%) | 0.0018, 0.0060, 0.0020 | 0.0013 | 0.0043 | 0.0014 | weak |

At (-0.333, 0.333, 0):

| ΔE (eV) | From | To | r² along x, y, z (Å²) | f along x | f along y | f along z | Kind |
| --- | --- | --- | --- | --- | --- | --- | --- |
| 2.656 | V1 (O p 97%) | C1 (Cr d 69% and O p 26%) | 0.0321, 0.0165, 0.0319 | 0.0224 | 0.0115 | 0.0222 | weak |
| 2.681 | V1 (O p 97%) | C2 (Cr d 71% and O p 25%) | 0.0252, 0.0177, 0.0027 | 0.0177 | 0.0124 | 0.0019 | weak |
| 2.700 | V2 (O p 96%) | C1 (Cr d 69% and O p 26%) | 0.0012, 0.0006, 0.0004 | 0.0008 | 0.0004 | 0.0003 | forbidden |
| 2.724 | V2 (O p 96%) | C2 (Cr d 71% and O p 25%) | 0.0017, 0.0021, 0.0013 | 0.0013 | 0.0015 | 0.0009 | weak |
| 2.728 | V1 (O p 97%) | C3 (Cr d 69% and O p 27%) | 0.0010, 0.0129, 0.0003 | 0.0007 | 0.0093 | 0.0002 | weak |
| 2.748 | V3 (O p 96%) | C1 (Cr d 69% and O p 26%) | 0.0089, 0.0016, 0.0079 | 0.0064 | 0.0011 | 0.0057 | weak |
| 2.761 | V1 (O p 97%) | C4 (Cr d 69% and O p 28%) | 0.0018, 0.0033, 0.0029 | 0.0013 | 0.0024 | 0.0021 | weak |
| 2.762 | V4 (O p 97%) | C1 (Cr d 69% and O p 26%) | 0.0003, 0.0054, 0.0028 | 0.0002 | 0.0040 | 0.0020 | weak |
| 2.772 | V2 (O p 96%) | C3 (Cr d 69% and O p 27%) | 0.0207, 0.0137, 0.0014 | 0.0151 | 0.0100 | 0.0010 | weak |
| 2.772 | V3 (O p 96%) | C2 (Cr d 71% and O p 25%) | 0.0036, 0.0194, 0.0008 | 0.0026 | 0.0141 | 0.0006 | weak |
| 2.787 | V4 (O p 97%) | C2 (Cr d 71% and O p 25%) | 0.0481, 0.0192, 0.0007 | 0.0352 | 0.0140 | 0.0005 | weak |
| 2.805 | V2 (O p 96%) | C4 (Cr d 69% and O p 28%) | 0.0020, 0.0000, 0.0019 | 0.0014 | 0.0000 | 0.0014 | weak |

At Γ:

| ΔE (eV) | From | To | r² along x, y, z (Å²) | f along x | f along y | f along z | Kind |
| --- | --- | --- | --- | --- | --- | --- | --- |
| 2.542 | V1 (O p 96%) | C1 (Cr d 72% and O p 23%) | 0.0200, 0.0147, 0.0251 | 0.0133 | 0.0098 | 0.0168 | weak |
| 2.547 | V2 (O p 97%) | C1 (Cr d 72% and O p 23%) | 0.0004, 0.0007, 0.0025 | 0.0002 | 0.0005 | 0.0017 | weak |
| 2.602 | V3 (O p 96%) | C1 (Cr d 72% and O p 23%) | 0.0011, 0.0006, 0.0019 | 0.0007 | 0.0004 | 0.0013 | weak |
| 2.620 | V1 (O p 96%) | C2 (Cr d 71% and O p 24%) | 0.0085, 0.0130, 0.0000 | 0.0059 | 0.0089 | 0.0000 | weak |
| 2.625 | V2 (O p 97%) | C2 (Cr d 71% and O p 24%) | 0.0007, 0.0004, 0.0009 | 0.0005 | 0.0003 | 0.0006 | forbidden |
| 2.637 | V4 (O p 96%) | C1 (Cr d 72% and O p 23%) | 0.0045, 0.0017, 0.0000 | 0.0031 | 0.0012 | 0.0000 | weak |
| 2.656 | V5 (O p 96%) | C1 (Cr d 72% and O p 23%) | 0.0202, 0.0000, 0.0016 | 0.0141 | 0.0000 | 0.0011 | weak |
| 2.680 | V3 (O p 96%) | C2 (Cr d 71% and O p 24%) | 0.0378, 0.0127, 0.0002 | 0.0266 | 0.0089 | 0.0001 | weak |
| 2.683 | V6 (O p 96%) | C1 (Cr d 72% and O p 23%) | 0.0010, 0.0084, 0.0105 | 0.0007 | 0.0059 | 0.0074 | weak |
| 2.715 | V4 (O p 96%) | C2 (Cr d 71% and O p 24%) | 0.0064, 0.0088, 0.0000 | 0.0046 | 0.0063 | 0.0000 | weak |
| 2.734 | V5 (O p 96%) | C2 (Cr d 71% and O p 24%) | 0.0837, 0.0320, 0.0008 | 0.0601 | 0.0229 | 0.0006 | allowed |
| 2.756 | V1 (O p 96%) | C3 (Cr d 69% and O p 27%) | 0.0048, 0.0002, 0.0082 | 0.0034 | 0.0001 | 0.0059 | weak |

The lowest transition, at (0, 0, 0.333), goes from O p 96% to Cr d 71% and O p 24%. It is weak, with f = 0.006 along y. The lowest allowed one at the points listed lies 0.202 eV higher, at Γ.

#### The spectrum

These are rows of VASP's imaginary part, every 0.1 eV and then every 0.5, on the 3×3×3 mesh, from just under the gap, before any shift.

```
  frequency dependent IMAGINARY DIELECTRIC FUNCTION (independent particle, no local field effects) density-density
     E(ev)      X         Y         Z
    2.300000    0.000039    0.000049    0.000039
    2.400000    0.003093    0.002992    0.002600
    2.500000    0.059943    0.044641    0.038386
    2.600000    0.365031    0.238920    0.179397
    2.700000    0.943478    0.708607    0.442258
    2.800000    1.630038    1.409203    0.915931
    2.900000    2.394059    2.049380    1.426007
    3.000000    3.087432    2.850805    1.860183
    3.100000    3.680261    3.921848    2.190361
    3.200000    4.454826    4.946362    2.591677
    3.300000    5.987565    6.252893    3.463900
    3.400000    7.168454    7.002930    4.414526
    3.500000    7.573769    6.874403    5.088254
    3.600000    7.068754    6.547656    5.442035
    3.700000    6.037704    6.183296    5.755629
    3.800000    4.730708    5.332651    5.790109
    3.900000    4.216706    4.856005    5.603785
    4.000000    4.230076    4.775744    5.448349
    4.100000    4.233940    4.444270    5.447289
    4.200000    3.881310    3.865698    5.144468
    4.300000    3.425504    3.388755    4.984743
    4.400000    3.228295    3.346082    4.873356
    4.500000    3.388995    3.533554    5.044659
    4.600000    3.641863    3.733485    5.145354
    4.700000    4.120159    3.963853    4.765739
    4.800000    4.574955    4.110330    4.436693
    4.900000    4.733518    4.240734    4.315874
    5.000000    4.782036    4.500666    4.227915
    5.100000    4.630625    4.523764    3.924040
    5.200000    4.493024    4.598478    3.625123
    5.300000    4.766677    5.036979    3.698834
    5.400000    4.890694    5.038171    3.795653
    5.500000    4.793060    4.616929    3.727453
    5.600000    4.715242    4.372198    3.847354
    5.700000    4.421784    4.097603    4.092595
    5.800000    3.968058    3.683860    4.360546
    5.900000    3.753058    3.482791    4.546592
    6.000000    3.514436    3.331487    4.607938
    6.100000    3.445513    3.372145    4.635732
    6.200000    3.458558    3.373741    4.616443
    6.300000    3.499728    3.454448    4.666566
    6.400000    3.656248    3.637739    4.531077
    6.500000    3.997754    4.013444    4.500330
    6.600000    4.646361    4.645294    4.676007
    6.700000    4.906455    4.927553    4.865903
    6.800000    4.797691    4.706293    4.866006
    6.900000    4.809582    4.753793    4.699029
    7.000000    4.660575    4.725157    4.586315
    7.100000    4.430765    4.506538    4.867262
    7.200000    4.171770    4.302964    5.232570
    7.300000    4.170381    4.212955    5.081941
    7.400000    4.014293    3.948407    4.761522
    7.500000    3.710459    3.624626    4.832007
    7.600000    3.704168    3.530095    4.972294
    7.700000    4.099140    3.810012    4.560695
    7.800000    4.303773    4.179177    3.999706
    7.900000    4.130848    4.012050    3.585820
    8.000000    3.649002    3.263873    3.359993
    8.100000    3.292487    2.920695    3.308418
    8.200000    2.981668    3.022852    3.321286
    8.300000    2.821648    3.111381    3.206655
    8.400000    2.768098    2.984117    3.031905
    8.500000    2.585102    2.754490    2.971217
    8.600000    2.476224    2.649026    2.857117
    8.700000    3.111188    3.250158    2.681216
    8.800000    3.553997    3.663330    2.570132
    8.900000    2.943102    2.990990    2.540923
    9.000000    2.367335    2.371254    2.545752
    9.100000    2.259242    2.277026    2.340716
    9.200000    2.161997    2.176093    2.039207
    9.300000    2.047182    2.048139    1.872116
    9.400000    1.950297    1.908915    1.783714
    9.500000    1.775503    1.773623    1.681212
    9.600000    1.663327    1.736404    1.580151
    9.700000    1.627270    1.643868    1.485274
    9.800000    1.550010    1.486325    1.398419
    9.900000    1.466493    1.438182    1.426366
   10.000000    1.351452    1.378745    1.496564
   10.100000    1.257262    1.341182    1.459661
   10.200000    1.250594    1.313894    1.471685
   10.300000    1.211532    1.218707    1.351121
   10.400000    1.174873    1.168132    1.117097
   10.500000    1.173963    1.119217    1.041060
   10.600000    1.133611    1.075235    0.992323
   10.700000    1.123850    1.093715    1.027073
   10.800000    1.140493    1.101603    1.119502
   10.900000    1.153458    1.149351    1.141319
   11.000000    1.089620    1.169494    1.116469
   11.100000    1.056388    1.132224    1.086690
   11.200000    1.057345    1.096777    1.042118
   11.300000    1.043648    1.065907    1.018519
   11.400000    1.019984    1.069649    0.991717
   11.500000    1.038623    1.070940    1.020447
   11.600000    1.071902    1.049530    1.053001
   11.700000    1.060138    1.060317    1.080568
   11.800000    1.079809    1.109041    1.087062
   11.900000    1.107375    1.158757    1.057616
   12.000000    1.128229    1.161730    1.075022
   12.100000    1.141509    1.174559    1.112108
   12.200000    1.154500    1.193099    1.114101
   12.300000    1.129019    1.152040    1.089737
   12.400000    1.105370    1.106397    1.112250
   12.500000    1.078909    1.067299    1.097923
   13.000000    1.116229    1.112147    1.149202
   13.500000    1.088084    1.125386    0.936635
   14.000000    0.919157    0.911641    0.864075
   14.500000    0.831828    0.800682    0.809289
   15.000000    0.777677    0.772397    0.806935
   15.500000    0.709782    0.722904    0.804275
   16.000000    0.749208    0.814139    0.764136
   16.500000    0.910241    0.893261    0.901080
   17.000000    0.936773    0.848859    0.929862
   17.500000    0.951496    0.902554    0.885045
   18.000000    1.083388    1.058041    1.019244
   18.500000    1.110401    1.170342    1.049570
   19.000000    0.929836    0.979626    0.901122
   19.500000    1.124288    1.107222    1.031881
   20.000000    1.203260    1.279981    1.055821
   20.500000    1.221721    1.154663    1.084954
   21.000000    1.262764    1.196938    1.311606
   21.500000    1.114997    1.201464    1.159089
   22.000000    1.591407    1.644347    1.589047
   22.500000    1.956391    1.958286    2.235133
   23.000000    1.706827    1.593475    1.289489
   23.500000    1.031731    1.047999    0.933511
```

Every transition under 30 eV was moved up by the 1.126 eV that brings the gap to HSE06's, with its dipole kept, and ε₁ was found again. That takes the mean static permittivity from 4.95 to 4.29, with principal values from 4.09 to 4.52.

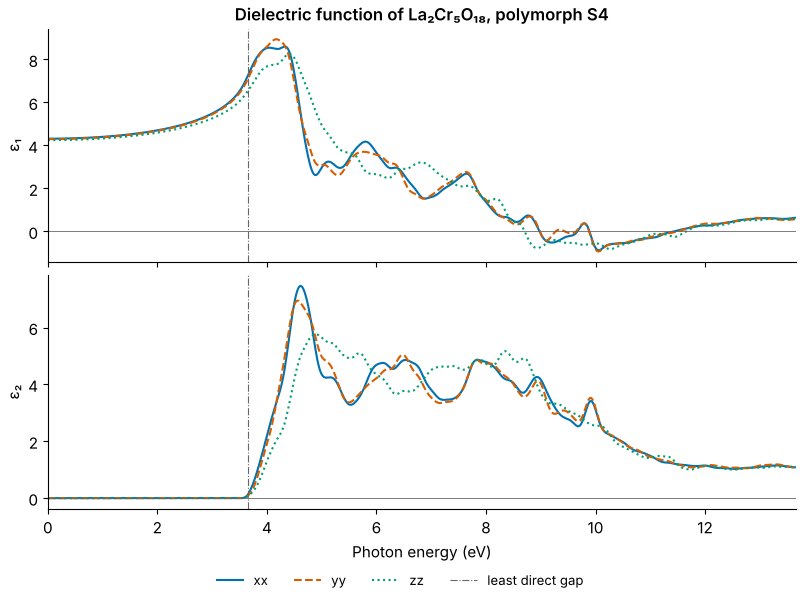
The real (top) and imaginary (bottom) diagonal parts of the dielectric tensor from independent transitions in r²SCAN+rVV10, moved up by 1.13 eV to HSE06's gap, smoothed by 0.05 eV.

The table gives the tensor that results, in the axes above, each value as a mean over 0.02 eV. The complex index is n + ik = √ε, the absorption coefficient is α = 4πk/λ, and the reflectance face on is |(√ε − 1)/(√ε + 1)|². In the table n, k and α are those of the mean of the tensor's diagonal, and R is the mean over its three principal polarisations.

| Energy (eV) | ε₁ xx | ε₁ yy | ε₁ zz | ε₁ xy | ε₁ xz | ε₁ yz | ε₂ xx | ε₂ yy | ε₂ zz | ε₂ xy | ε₂ xz | ε₂ yz | n | k | α (1/µm) | R (%) |
| --- | --- | --- | --- | --- | --- | --- | --- | --- | --- | --- | --- | --- | --- | --- | --- | --- |
| 0.0 | 4.32 | 4.29 | 4.25 | 0.21 | -0.03 | -0.04 | 0.00 | 0.00 | 0.00 | 0.00 | 0.00 | 0.00 | 2.070 | 0.000 | 0.00 | 12.1 |
| 0.5 | 4.34 | 4.32 | 4.27 | 0.21 | -0.03 | -0.04 | 0.00 | 0.00 | 0.00 | 0.00 | 0.00 | 0.00 | 2.075 | 0.000 | 0.00 | 12.2 |
| 1.0 | 4.40 | 4.38 | 4.32 | 0.22 | -0.03 | -0.04 | 0.00 | 0.00 | 0.00 | 0.00 | 0.00 | 0.00 | 2.090 | 0.000 | 0.00 | 12.4 |
| 1.5 | 4.52 | 4.49 | 4.43 | 0.22 | -0.04 | -0.04 | 0.00 | 0.00 | 0.00 | 0.00 | 0.00 | 0.00 | 2.117 | 0.000 | 0.00 | 12.8 |
| 2.0 | 4.70 | 4.68 | 4.59 | 0.23 | -0.04 | -0.05 | 0.00 | 0.00 | 0.00 | 0.00 | 0.00 | 0.00 | 2.158 | 0.000 | 0.00 | 13.4 |
| 2.5 | 5.00 | 4.97 | 4.85 | 0.25 | -0.04 | -0.06 | 0.00 | 0.00 | 0.00 | 0.00 | 0.00 | 0.00 | 2.222 | 0.000 | 0.00 | 14.4 |
| 2.7 | 5.16 | 5.13 | 4.99 | 0.26 | -0.05 | -0.07 | 0.00 | 0.00 | 0.00 | 0.00 | 0.00 | 0.00 | 2.256 | 0.000 | 0.00 | 14.9 |
| 2.8 | 5.25 | 5.22 | 5.07 | 0.27 | -0.05 | -0.08 | 0.00 | 0.00 | 0.00 | 0.00 | 0.00 | 0.00 | 2.276 | 0.000 | 0.00 | 15.2 |
| 2.9 | 5.36 | 5.33 | 5.16 | 0.27 | -0.05 | -0.08 | 0.00 | 0.00 | 0.00 | 0.00 | 0.00 | 0.00 | 2.298 | 0.000 | 0.00 | 15.5 |
| 3.0 | 5.48 | 5.44 | 5.26 | 0.28 | -0.06 | -0.09 | 0.00 | 0.00 | 0.00 | 0.00 | 0.00 | 0.00 | 2.323 | 0.000 | 0.00 | 15.8 |
| 3.1 | 5.62 | 5.58 | 5.37 | 0.29 | -0.06 | -0.10 | 0.00 | 0.00 | 0.00 | 0.00 | 0.00 | 0.00 | 2.350 | 0.000 | 0.00 | 16.2 |
| 3.2 | 5.78 | 5.74 | 5.50 | 0.30 | -0.07 | -0.11 | 0.00 | 0.00 | 0.00 | 0.00 | 0.00 | 0.00 | 2.382 | 0.000 | 0.00 | 16.7 |
| 3.3 | 5.98 | 5.92 | 5.65 | 0.31 | -0.07 | -0.13 | 0.00 | 0.00 | 0.00 | 0.00 | 0.00 | 0.00 | 2.418 | 0.000 | 0.00 | 17.2 |
| 3.4 | 6.21 | 6.14 | 5.83 | 0.33 | -0.08 | -0.15 | 0.00 | 0.00 | 0.00 | 0.00 | 0.00 | 0.00 | 2.462 | 0.000 | 0.00 | 17.8 |
| 3.5 | 6.51 | 6.43 | 6.05 | 0.35 | -0.10 | -0.19 | 0.00 | 0.00 | 0.00 | 0.00 | 0.00 | 0.00 | 2.515 | 0.000 | 0.00 | 18.6 |
| 3.6 | 6.94 | 6.81 | 6.34 | 0.39 | -0.14 | -0.25 | 0.00 | 0.00 | 0.00 | 0.00 | 0.00 | 0.00 | 2.588 | 0.000 | 0.00 | 19.6 |
| 3.7 | 7.53 | 7.34 | 6.71 | 0.47 | -0.18 | -0.33 | 0.26 | 0.17 | 0.13 | 0.04 | -0.08 | -0.09 | 2.682 | 0.035 | 1.30 | 20.8 |
| 3.8 | 8.05 | 7.94 | 7.12 | 0.55 | -0.16 | -0.38 | 0.79 | 0.56 | 0.36 | 0.17 | -0.16 | -0.24 | 2.777 | 0.102 | 3.93 | 22.1 |
| 3.9 | 8.39 | 8.38 | 7.52 | 0.45 | -0.15 | -0.29 | 1.45 | 1.24 | 0.77 | 0.40 | -0.24 | -0.47 | 2.852 | 0.202 | 8.00 | 23.3 |
| 4.0 | 8.56 | 8.58 | 7.69 | 0.19 | 0.02 | -0.02 | 2.19 | 1.89 | 1.31 | 0.43 | -0.40 | -0.50 | 2.894 | 0.311 | 12.60 | 24.2 |
| 4.1 | 8.54 | 8.88 | 7.76 | 0.11 | 0.30 | 0.04 | 2.91 | 2.59 | 1.75 | 0.30 | -0.27 | -0.34 | 2.927 | 0.413 | 17.16 | 24.9 |
| 4.2 | 8.46 | 8.97 | 7.76 | -0.03 | 0.38 | 0.03 | 3.53 | 3.65 | 2.13 | 0.42 | -0.02 | -0.33 | 2.945 | 0.527 | 22.42 | 25.6 |
| 4.3 | 8.60 | 8.77 | 8.04 | -0.43 | 0.28 | -0.02 | 4.18 | 4.64 | 2.42 | 0.08 | 0.33 | -0.29 | 2.977 | 0.629 | 27.43 | 26.6 |
| 4.4 | 8.56 | 8.28 | 8.31 | -0.21 | -0.21 | -0.14 | 5.57 | 5.93 | 3.22 | -0.36 | 0.40 | -0.48 | 3.009 | 0.816 | 36.38 | 28.2 |
| 4.5 | 7.46 | 6.93 | 8.13 | -0.08 | -0.44 | 0.15 | 6.94 | 6.92 | 4.19 | -0.50 | 0.00 | -0.84 | 2.926 | 1.027 | 46.86 | 29.2 |
| 4.6 | 5.75 | 5.48 | 7.51 | 0.20 | -0.28 | 0.71 | 7.59 | 6.96 | 4.98 | -0.85 | -0.39 | -0.69 | 2.763 | 1.178 | 54.90 | 29.4 |
| 4.7 | 4.10 | 4.56 | 6.87 | 0.76 | 0.11 | 0.83 | 7.23 | 6.60 | 5.33 | -0.84 | -0.42 | -0.23 | 2.588 | 1.234 | 58.79 | 28.8 |
| 4.8 | 2.90 | 3.73 | 6.24 | 1.19 | 0.26 | 0.80 | 6.36 | 6.32 | 5.71 | -0.59 | -0.30 | -0.04 | 2.426 | 1.263 | 61.47 | 28.3 |
| 4.9 | 2.51 | 3.04 | 5.50 | 1.48 | 0.42 | 0.79 | 5.00 | 5.55 | 5.79 | -0.07 | -0.14 | 0.29 | 2.265 | 1.202 | 59.71 | 26.3 |
| 5.0 | 3.00 | 3.12 | 4.92 | 1.42 | 0.45 | 0.46 | 4.27 | 4.90 | 5.66 | 0.50 | 0.08 | 0.50 | 2.218 | 1.114 | 56.45 | 23.9 |
| 5.1 | 3.28 | 3.07 | 4.58 | 0.99 | 0.35 | 0.28 | 4.23 | 4.82 | 5.47 | 0.96 | 0.25 | 0.37 | 2.203 | 1.098 | 56.78 | 23.0 |
| 5.2 | 3.19 | 2.74 | 4.25 | 0.45 | 0.26 | 0.31 | 4.27 | 4.57 | 5.48 | 0.97 | 0.37 | 0.39 | 2.151 | 1.110 | 58.49 | 22.6 |
| 5.3 | 2.94 | 2.56 | 3.83 | 0.11 | 0.07 | 0.23 | 4.00 | 4.03 | 5.23 | 0.72 | 0.47 | 0.56 | 2.063 | 1.071 | 57.54 | 21.4 |
| 5.4 | 2.98 | 2.80 | 3.73 | 0.00 | -0.08 | -0.04 | 3.54 | 3.48 | 5.01 | 0.38 | 0.32 | 0.56 | 2.035 | 0.985 | 53.93 | 19.8 |
| 5.5 | 3.37 | 3.26 | 3.64 | 0.13 | 0.08 | -0.06 | 3.25 | 3.33 | 4.90 | 0.11 | 0.35 | 0.40 | 2.069 | 0.925 | 51.54 | 19.3 |
| 5.6 | 3.79 | 3.58 | 3.62 | 0.27 | -0.14 | -0.06 | 3.33 | 3.47 | 4.97 | 0.00 | 0.64 | 0.56 | 2.125 | 0.924 | 52.43 | 20.0 |
| 5.7 | 4.05 | 3.69 | 3.23 | 0.49 | -0.50 | -0.40 | 3.56 | 3.69 | 5.17 | -0.20 | 0.50 | 0.62 | 2.142 | 0.966 | 55.81 | 21.2 |
| 5.8 | 4.23 | 3.72 | 2.74 | 0.99 | -0.60 | -0.68 | 3.99 | 3.90 | 4.86 | -0.15 | 0.29 | 0.39 | 2.134 | 0.996 | 58.54 | 21.9 |
| 5.9 | 4.04 | 3.64 | 2.68 | 1.34 | -0.70 | -0.76 | 4.47 | 4.08 | 4.50 | 0.31 | 0.12 | 0.03 | 2.123 | 1.025 | 61.29 | 22.1 |
| 6.0 | 3.64 | 3.56 | 2.66 | 1.33 | -0.78 | -0.68 | 4.71 | 4.20 | 4.35 | 0.93 | -0.16 | -0.24 | 2.098 | 1.054 | 64.08 | 21.8 |
| 6.1 | 3.34 | 3.50 | 2.60 | 0.93 | -0.60 | -0.51 | 4.76 | 4.42 | 4.24 | 1.48 | -0.51 | -0.52 | 2.075 | 1.078 | 66.64 | 21.4 |
| 6.2 | 2.97 | 3.20 | 2.45 | 0.22 | -0.25 | -0.15 | 4.71 | 4.56 | 4.03 | 1.61 | -0.59 | -0.62 | 2.019 | 1.097 | 68.92 | 21.2 |
| 6.3 | 2.94 | 3.17 | 2.57 | -0.20 | -0.07 | 0.03 | 4.48 | 4.52 | 3.68 | 1.28 | -0.47 | -0.44 | 2.002 | 1.055 | 67.40 | 20.7 |
| 6.4 | 2.98 | 3.02 | 2.88 | -0.39 | 0.00 | 0.06 | 4.69 | 4.94 | 3.65 | 1.09 | -0.46 | -0.45 | 2.036 | 1.088 | 70.55 | 21.6 |
| 6.5 | 2.64 | 2.39 | 2.91 | -0.66 | 0.21 | 0.29 | 4.88 | 5.09 | 3.80 | 0.80 | -0.40 | -0.44 | 1.994 | 1.152 | 75.88 | 22.7 |
| 6.6 | 2.28 | 1.86 | 2.94 | -0.76 | 0.28 | 0.46 | 4.82 | 4.74 | 3.73 | 0.33 | -0.16 | -0.21 | 1.920 | 1.153 | 77.14 | 22.6 |
| 6.7 | 2.02 | 1.78 | 3.14 | -0.60 | 0.23 | 0.43 | 4.73 | 4.40 | 3.79 | -0.22 | 0.00 | 0.04 | 1.898 | 1.136 | 77.12 | 22.2 |
| 6.8 | 1.61 | 1.55 | 3.22 | 0.05 | 0.09 | 0.29 | 4.55 | 4.21 | 4.02 | -0.57 | 0.12 | 0.17 | 1.856 | 1.148 | 79.10 | 22.0 |
| 6.9 | 1.51 | 1.52 | 3.18 | 0.62 | -0.04 | 0.18 | 4.05 | 3.76 | 4.29 | -0.22 | 0.12 | 0.25 | 1.817 | 1.110 | 77.65 | 21.4 |
| 7.0 | 1.60 | 1.68 | 2.99 | 0.71 | -0.16 | -0.01 | 3.81 | 3.54 | 4.52 | 0.14 | 0.07 | 0.29 | 1.812 | 1.092 | 77.48 | 20.9 |
| 7.1 | 1.69 | 1.86 | 2.75 | 0.75 | -0.21 | -0.18 | 3.56 | 3.35 | 4.60 | 0.42 | -0.04 | 0.17 | 1.799 | 1.067 | 76.79 | 20.1 |
| 7.2 | 1.93 | 2.10 | 2.55 | 0.61 | -0.20 | -0.17 | 3.44 | 3.35 | 4.64 | 0.68 | -0.13 | -0.04 | 1.815 | 1.049 | 76.55 | 19.4 |
| 7.3 | 2.09 | 2.20 | 2.42 | 0.47 | -0.18 | -0.05 | 3.47 | 3.38 | 4.61 | 0.75 | -0.22 | -0.08 | 1.825 | 1.046 | 77.40 | 19.3 |
| 7.4 | 2.25 | 2.39 | 2.26 | 0.34 | -0.05 | 0.00 | 3.48 | 3.41 | 4.67 | 0.84 | -0.30 | -0.05 | 1.843 | 1.046 | 78.42 | 19.4 |
| 7.5 | 2.47 | 2.59 | 2.08 | 0.18 | 0.08 | 0.00 | 3.60 | 3.58 | 4.56 | 0.86 | -0.21 | 0.00 | 1.865 | 1.049 | 79.74 | 19.7 |
| 7.6 | 2.67 | 2.78 | 2.10 | 0.02 | 0.06 | -0.06 | 3.88 | 3.89 | 4.50 | 0.80 | -0.10 | 0.01 | 1.913 | 1.069 | 82.34 | 20.5 |
| 7.7 | 2.69 | 2.75 | 2.14 | -0.04 | -0.04 | -0.11 | 4.47 | 4.48 | 4.61 | 0.61 | -0.09 | -0.09 | 1.963 | 1.151 | 89.83 | 22.3 |
| 7.8 | 2.13 | 2.15 | 1.98 | 0.11 | -0.05 | 0.00 | 4.91 | 4.93 | 4.84 | 0.53 | -0.23 | -0.20 | 1.924 | 1.272 | 100.53 | 24.2 |
| 7.9 | 1.66 | 1.65 | 1.65 | 0.16 | 0.13 | 0.15 | 4.83 | 4.76 | 4.90 | 0.58 | -0.26 | -0.14 | 1.838 | 1.313 | 105.15 | 24.7 |
| 8.0 | 1.38 | 1.49 | 1.41 | 0.27 | 0.24 | 0.16 | 4.80 | 4.72 | 4.74 | 0.58 | -0.08 | 0.01 | 1.787 | 1.329 | 107.78 | 25.0 |
| 8.1 | 1.05 | 1.17 | 1.44 | 0.38 | 0.15 | 0.08 | 4.70 | 4.75 | 4.58 | 0.80 | 0.06 | 0.00 | 1.740 | 1.344 | 110.36 | 25.3 |
| 8.2 | 0.78 | 0.83 | 1.57 | 0.22 | 0.06 | 0.18 | 4.51 | 4.58 | 4.76 | 1.03 | 0.11 | -0.01 | 1.702 | 1.357 | 112.77 | 25.5 |
| 8.3 | 0.66 | 0.67 | 1.27 | 0.03 | -0.07 | 0.19 | 4.23 | 4.35 | 5.18 | 1.03 | 0.14 | 0.19 | 1.663 | 1.378 | 115.93 | 25.8 |
| 8.4 | 0.68 | 0.55 | 0.69 | 0.01 | -0.21 | 0.01 | 4.16 | 4.23 | 5.15 | 1.03 | 0.08 | 0.30 | 1.612 | 1.400 | 119.21 | 26.3 |
| 8.5 | 0.48 | 0.34 | 0.41 | -0.06 | -0.30 | -0.22 | 4.08 | 4.03 | 4.83 | 1.14 | -0.08 | 0.26 | 1.540 | 1.401 | 120.69 | 26.4 |
| 8.6 | 0.42 | 0.31 | 0.44 | -0.21 | -0.28 | -0.37 | 3.78 | 3.69 | 4.77 | 1.28 | -0.23 | 0.09 | 1.499 | 1.362 | 118.72 | 25.4 |
| 8.7 | 0.67 | 0.54 | 0.07 | -0.57 | -0.22 | -0.39 | 3.66 | 3.52 | 4.98 | 1.33 | -0.38 | -0.17 | 1.501 | 1.351 | 119.11 | 24.9 |
| 8.8 | 0.79 | 0.76 | -0.54 | -0.87 | -0.02 | -0.21 | 3.99 | 3.71 | 4.71 | 1.09 | -0.53 | -0.40 | 1.497 | 1.381 | 123.16 | 26.4 |
| 8.9 | 0.42 | 0.54 | -0.79 | -0.97 | 0.24 | 0.04 | 4.28 | 4.11 | 4.14 | 0.70 | -0.40 | -0.36 | 1.455 | 1.436 | 129.51 | 28.4 |
| 9.0 | -0.14 | -0.13 | -0.74 | -0.65 | 0.20 | 0.08 | 4.22 | 4.13 | 3.67 | 0.40 | -0.21 | -0.30 | 1.357 | 1.477 | 134.69 | 29.9 |
| 9.1 | -0.49 | -0.51 | -0.57 | -0.36 | 0.12 | 0.19 | 3.77 | 3.45 | 3.39 | 0.71 | -0.28 | -0.31 | 1.236 | 1.431 | 132.02 | 29.5 |
| 9.2 | -0.53 | -0.21 | -0.41 | -0.66 | 0.28 | 0.30 | 3.38 | 2.96 | 3.31 | 0.94 | -0.33 | -0.22 | 1.195 | 1.346 | 125.50 | 26.9 |
| 9.3 | -0.48 | 0.10 | -0.41 | -0.86 | 0.37 | 0.34 | 3.05 | 2.97 | 3.33 | 0.86 | -0.20 | -0.11 | 1.197 | 1.302 | 122.74 | 25.9 |
| 9.4 | -0.32 | 0.06 | -0.51 | -1.04 | 0.38 | 0.36 | 2.85 | 3.11 | 3.24 | 0.83 | -0.11 | -0.02 | 1.188 | 1.290 | 122.94 | 26.0 |
| 9.5 | -0.21 | -0.08 | -0.55 | -1.30 | 0.39 | 0.36 | 2.78 | 3.03 | 3.07 | 0.69 | -0.01 | 0.12 | 1.160 | 1.276 | 122.83 | 26.7 |
| 9.6 | -0.20 | -0.11 | -0.52 | -1.48 | 0.34 | 0.25 | 2.65 | 2.82 | 2.98 | 0.42 | 0.08 | 0.24 | 1.130 | 1.246 | 121.21 | 27.4 |
| 9.7 | 0.09 | 0.15 | -0.60 | -1.67 | 0.30 | 0.12 | 2.45 | 2.63 | 2.90 | 0.08 | 0.14 | 0.25 | 1.127 | 1.180 | 115.97 | 27.8 |
| 9.8 | 0.51 | 0.50 | -0.63 | -1.72 | 0.21 | 0.03 | 2.89 | 3.05 | 2.72 | -0.65 | 0.19 | 0.22 | 1.228 | 1.175 | 116.70 | 28.4 |
| 9.9 | -0.04 | -0.09 | -0.58 | -0.89 | 0.15 | -0.01 | 3.55 | 3.67 | 2.59 | -1.30 | 0.15 | 0.14 | 1.232 | 1.326 | 133.05 | 29.8 |
| 10.0 | -0.87 | -0.95 | -0.54 | 0.03 | 0.16 | 0.01 | 3.15 | 3.21 | 2.54 | -0.87 | 0.13 | 0.12 | 1.069 | 1.389 | 140.79 | 31.5 |
| 10.1 | -0.86 | -0.90 | -0.60 | 0.04 | 0.16 | -0.01 | 2.46 | 2.47 | 2.55 | -0.16 | 0.18 | 0.13 | 0.955 | 1.305 | 133.58 | 31.1 |
| 10.2 | -0.63 | -0.63 | -0.80 | -0.24 | 0.10 | -0.03 | 2.27 | 2.29 | 2.42 | 0.01 | 0.25 | 0.10 | 0.932 | 1.247 | 128.93 | 29.7 |
| 10.3 | -0.58 | -0.60 | -0.83 | -0.38 | -0.02 | -0.02 | 2.19 | 2.21 | 2.11 | 0.04 | 0.24 | 0.07 | 0.895 | 1.214 | 126.70 | 29.5 |
| 10.4 | -0.55 | -0.57 | -0.71 | -0.52 | -0.07 | -0.01 | 2.07 | 2.08 | 1.90 | -0.02 | 0.16 | 0.07 | 0.865 | 1.166 | 122.86 | 28.9 |
| 10.5 | -0.54 | -0.55 | -0.61 | -0.54 | -0.08 | -0.03 | 1.98 | 1.95 | 1.81 | -0.16 | 0.12 | 0.08 | 0.846 | 1.132 | 120.47 | 28.7 |
| 10.6 | -0.54 | -0.49 | -0.56 | -0.50 | -0.08 | -0.02 | 1.82 | 1.80 | 1.71 | -0.24 | 0.05 | 0.04 | 0.814 | 1.092 | 117.34 | 28.5 |
| 10.7 | -0.44 | -0.40 | -0.48 | -0.47 | -0.03 | 0.01 | 1.68 | 1.74 | 1.60 | -0.31 | 0.05 | 0.06 | 0.803 | 1.041 | 112.89 | 27.5 |
| 10.8 | -0.35 | -0.41 | -0.41 | -0.37 | -0.05 | -0.01 | 1.63 | 1.68 | 1.51 | -0.39 | 0.07 | 0.08 | 0.795 | 1.011 | 110.70 | 26.8 |
| 10.9 | -0.34 | -0.36 | -0.29 | -0.24 | -0.07 | -0.01 | 1.58 | 1.52 | 1.41 | -0.37 | 0.04 | 0.07 | 0.777 | 0.966 | 106.71 | 25.3 |
| 11.0 | -0.30 | -0.25 | -0.15 | -0.19 | -0.07 | -0.03 | 1.49 | 1.45 | 1.41 | -0.33 | 0.02 | 0.11 | 0.786 | 0.924 | 102.98 | 23.1 |
| 11.1 | -0.28 | -0.20 | -0.10 | -0.15 | -0.07 | -0.09 | 1.39 | 1.40 | 1.48 | -0.30 | 0.00 | 0.08 | 0.788 | 0.902 | 101.49 | 22.2 |
| 11.2 | -0.17 | -0.13 | -0.14 | -0.11 | -0.07 | -0.07 | 1.27 | 1.34 | 1.48 | -0.28 | -0.02 | 0.04 | 0.782 | 0.870 | 98.80 | 21.1 |
| 11.3 | -0.06 | -0.09 | -0.13 | -0.07 | -0.05 | -0.08 | 1.25 | 1.33 | 1.47 | -0.25 | -0.05 | 0.04 | 0.793 | 0.849 | 97.29 | 19.7 |
| 11.4 | -0.02 | -0.07 | -0.26 | -0.04 | -0.02 | -0.10 | 1.23 | 1.25 | 1.41 | -0.20 | -0.06 | 0.02 | 0.769 | 0.842 | 97.30 | 20.0 |
| 11.5 | 0.05 | 0.01 | -0.24 | -0.04 | 0.00 | -0.10 | 1.18 | 1.18 | 1.16 | -0.16 | -0.06 | -0.02 | 0.747 | 0.785 | 91.54 | 18.9 |
| 11.6 | 0.11 | 0.07 | -0.08 | -0.05 | 0.03 | -0.07 | 1.18 | 1.14 | 1.05 | -0.14 | -0.04 | -0.07 | 0.760 | 0.738 | 86.78 | 16.9 |
| 11.7 | 0.15 | 0.16 | 0.06 | -0.06 | 0.02 | 0.00 | 1.14 | 1.08 | 1.00 | -0.13 | -0.01 | -0.07 | 0.776 | 0.692 | 82.11 | 14.8 |
| 11.8 | 0.21 | 0.25 | 0.20 | -0.06 | 0.01 | 0.03 | 1.13 | 1.09 | 1.01 | -0.13 | -0.02 | -0.03 | 0.813 | 0.662 | 79.20 | 12.8 |
| 11.9 | 0.27 | 0.31 | 0.28 | -0.05 | 0.02 | 0.02 | 1.13 | 1.10 | 1.09 | -0.15 | -0.03 | -0.01 | 0.846 | 0.654 | 78.87 | 11.8 |
| 12.0 | 0.28 | 0.37 | 0.27 | 0.00 | 0.05 | 0.02 | 1.16 | 1.13 | 1.14 | -0.14 | -0.02 | 0.01 | 0.863 | 0.663 | 80.63 | 11.7 |
| 12.1 | 0.27 | 0.36 | 0.26 | 0.03 | 0.04 | 0.01 | 1.10 | 1.17 | 1.12 | -0.09 | 0.00 | 0.02 | 0.857 | 0.661 | 81.06 | 11.8 |
| 12.2 | 0.33 | 0.35 | 0.27 | 0.00 | 0.03 | 0.01 | 1.06 | 1.14 | 1.10 | -0.05 | 0.01 | 0.02 | 0.855 | 0.644 | 79.67 | 11.3 |
| 12.3 | 0.38 | 0.37 | 0.30 | 0.00 | 0.00 | 0.01 | 1.06 | 1.11 | 1.05 | -0.05 | 0.00 | 0.02 | 0.858 | 0.623 | 77.72 | 10.7 |
| 12.4 | 0.41 | 0.41 | 0.34 | 0.01 | 0.02 | 0.01 | 1.05 | 1.07 | 1.03 | -0.03 | -0.02 | 0.04 | 0.868 | 0.605 | 76.04 | 10.0 |
| 12.5 | 0.45 | 0.46 | 0.40 | 0.00 | 0.04 | -0.01 | 1.02 | 1.07 | 0.99 | 0.00 | -0.02 | 0.05 | 0.882 | 0.583 | 73.84 | 9.1 |
| 12.6 | 0.52 | 0.48 | 0.47 | -0.03 | 0.06 | -0.01 | 1.03 | 1.08 | 1.01 | 0.01 | 0.01 | 0.05 | 0.906 | 0.573 | 73.23 | 8.6 |
| 12.7 | 0.55 | 0.52 | 0.51 | -0.04 | 0.04 | -0.02 | 1.06 | 1.05 | 1.04 | -0.01 | 0.04 | 0.05 | 0.922 | 0.570 | 73.43 | 8.3 |
| 12.8 | 0.56 | 0.58 | 0.53 | -0.04 | 0.02 | -0.02 | 1.06 | 1.05 | 1.07 | -0.01 | 0.03 | 0.05 | 0.936 | 0.568 | 73.68 | 8.0 |
| 12.9 | 0.60 | 0.63 | 0.52 | -0.04 | 0.02 | -0.03 | 1.07 | 1.10 | 1.09 | 0.00 | 0.03 | 0.06 | 0.952 | 0.571 | 74.59 | 8.0 |
| 13.0 | 0.61 | 0.63 | 0.52 | -0.06 | 0.01 | -0.05 | 1.10 | 1.15 | 1.06 | 0.00 | 0.03 | 0.07 | 0.958 | 0.576 | 75.94 | 8.1 |
| 13.1 | 0.62 | 0.60 | 0.57 | -0.06 | 0.02 | -0.07 | 1.12 | 1.16 | 1.07 | -0.03 | 0.03 | 0.07 | 0.966 | 0.579 | 76.84 | 8.0 |
| 13.2 | 0.62 | 0.60 | 0.59 | -0.02 | 0.01 | -0.10 | 1.13 | 1.17 | 1.10 | -0.04 | 0.06 | 0.06 | 0.971 | 0.584 | 78.16 | 8.1 |
| 13.3 | 0.61 | 0.58 | 0.56 | -0.02 | -0.02 | -0.13 | 1.16 | 1.19 | 1.12 | -0.03 | 0.05 | 0.03 | 0.969 | 0.597 | 80.54 | 8.5 |
| 13.4 | 0.58 | 0.53 | 0.56 | 0.02 | -0.03 | -0.13 | 1.14 | 1.17 | 1.09 | -0.03 | 0.03 | -0.02 | 0.953 | 0.593 | 80.54 | 8.6 |
| 13.5 | 0.59 | 0.53 | 0.59 | 0.04 | -0.03 | -0.11 | 1.11 | 1.12 | 1.11 | 0.01 | 0.04 | -0.06 | 0.953 | 0.583 | 79.82 | 8.3 |
| 13.6 | 0.62 | 0.55 | 0.58 | 0.05 | -0.06 | -0.09 | 1.08 | 1.08 | 1.10 | 0.05 | 0.03 | -0.07 | 0.953 | 0.570 | 78.52 | 8.0 |
| 14.0 | 0.59 | 0.61 | 0.55 | -0.05 | -0.06 | 0.03 | 1.17 | 1.11 | 1.19 | 0.13 | -0.04 | -0.08 | 0.968 | 0.596 | 84.51 | 8.4 |
| 14.5 | 0.54 | 0.59 | 0.45 | -0.18 | 0.01 | -0.01 | 1.12 | 1.11 | 1.00 | 0.06 | 0.01 | 0.01 | 0.928 | 0.580 | 85.23 | 8.7 |
| 15.0 | 0.52 | 0.50 | 0.57 | -0.15 | 0.04 | 0.00 | 0.93 | 0.95 | 0.86 | -0.01 | 0.00 | -0.02 | 0.890 | 0.513 | 78.03 | 7.4 |
| 15.5 | 0.64 | 0.61 | 0.69 | -0.13 | 0.04 | -0.03 | 0.79 | 0.79 | 0.79 | -0.02 | 0.00 | -0.02 | 0.912 | 0.435 | 68.26 | 5.3 |
| 16.0 | 0.72 | 0.70 | 0.74 | -0.14 | 0.01 | -0.01 | 0.77 | 0.77 | 0.84 | -0.06 | 0.03 | -0.02 | 0.948 | 0.419 | 67.89 | 4.6 |
| 16.5 | 0.80 | 0.81 | 0.83 | -0.08 | -0.01 | -0.02 | 0.74 | 0.73 | 0.79 | -0.11 | 0.01 | -0.01 | 0.980 | 0.384 | 64.26 | 3.7 |
| 17.0 | 0.93 | 0.95 | 0.88 | -0.03 | -0.04 | 0.01 | 0.75 | 0.77 | 0.76 | -0.08 | -0.01 | -0.03 | 1.028 | 0.371 | 63.84 | 3.3 |
| 17.5 | 1.02 | 0.98 | 0.95 | -0.01 | -0.01 | 0.00 | 0.88 | 0.85 | 0.90 | -0.03 | -0.04 | -0.06 | 1.072 | 0.409 | 72.46 | 3.9 |
| 18.0 | 0.95 | 0.93 | 0.89 | -0.02 | -0.02 | 0.02 | 0.91 | 0.86 | 0.92 | -0.03 | -0.03 | 0.00 | 1.052 | 0.426 | 77.72 | 4.2 |
| 18.5 | 0.96 | 1.00 | 0.93 | -0.07 | 0.01 | 0.02 | 0.95 | 0.94 | 0.87 | -0.02 | -0.05 | -0.04 | 1.070 | 0.429 | 80.47 | 4.3 |
| 19.0 | 1.09 | 1.10 | 1.01 | -0.03 | 0.02 | 0.03 | 1.00 | 0.97 | 0.99 | -0.03 | -0.03 | 0.00 | 1.122 | 0.441 | 84.85 | 4.5 |
| 19.5 | 0.85 | 0.92 | 0.81 | -0.02 | 0.04 | 0.00 | 1.18 | 1.21 | 1.11 | 0.00 | -0.04 | -0.01 | 1.076 | 0.543 | 107.31 | 6.5 |
| 20.0 | 0.83 | 0.83 | 0.82 | -0.07 | 0.04 | 0.01 | 0.92 | 1.01 | 0.91 | -0.04 | -0.02 | -0.01 | 1.021 | 0.463 | 93.85 | 5.0 |
| 20.5 | 0.97 | 0.91 | 0.88 | -0.01 | 0.08 | 0.02 | 1.11 | 1.15 | 1.08 | -0.03 | -0.03 | -0.03 | 1.088 | 0.511 | 106.16 | 5.9 |
| 21.0 | 1.02 | 1.03 | 1.00 | -0.18 | 0.15 | 0.07 | 1.04 | 1.09 | 0.98 | -0.10 | 0.04 | -0.01 | 1.110 | 0.467 | 99.38 | 5.1 |
| 21.5 | 0.87 | 0.78 | 0.92 | 0.09 | 0.02 | 0.02 | 1.22 | 1.12 | 1.10 | -0.10 | 0.02 | -0.01 | 1.068 | 0.536 | 116.87 | 6.4 |
| 22.0 | 0.75 | 0.83 | 0.86 | 0.10 | 0.03 | 0.09 | 1.23 | 1.12 | 1.33 | 0.00 | 0.09 | 0.08 | 1.069 | 0.573 | 127.85 | 7.3 |
| 22.5 | 0.73 | 0.82 | 0.75 | 0.06 | -0.07 | -0.08 | 1.06 | 1.12 | 1.14 | 0.00 | 0.07 | 0.12 | 1.028 | 0.537 | 122.49 | 6.7 |
| 23.0 | 0.94 | 0.93 | 0.76 | 0.08 | -0.20 | -0.01 | 1.54 | 1.35 | 1.55 | 0.12 | 0.32 | 0.09 | 1.140 | 0.649 | 151.29 | 8.9 |
| 23.5 | 0.59 | 0.75 | 0.66 | -0.06 | -0.25 | -0.50 | 2.05 | 1.66 | 2.08 | 0.02 | -0.48 | -0.25 | 1.163 | 0.830 | 197.63 | 14.3 |
| 24.0 | -0.07 | -0.29 | -0.68 | 0.19 | 0.14 | 0.21 | 1.81 | 1.88 | 1.52 | -0.17 | -0.13 | -0.16 | 0.843 | 1.028 | 250.12 | 24.4 |
| 24.5 | -0.54 | -0.51 | -0.38 | -0.13 | 0.09 | 0.18 | 1.18 | 1.18 | 1.01 | 0.05 | -0.05 | 0.06 | 0.609 | 0.922 | 228.98 | 29.1 |
| 25.0 | -0.44 | -0.34 | -0.31 | -0.03 | 0.04 | 0.04 | 0.90 | 0.94 | 0.86 | -0.06 | 0.05 | 0.15 | 0.550 | 0.817 | 206.92 | 28.9 |

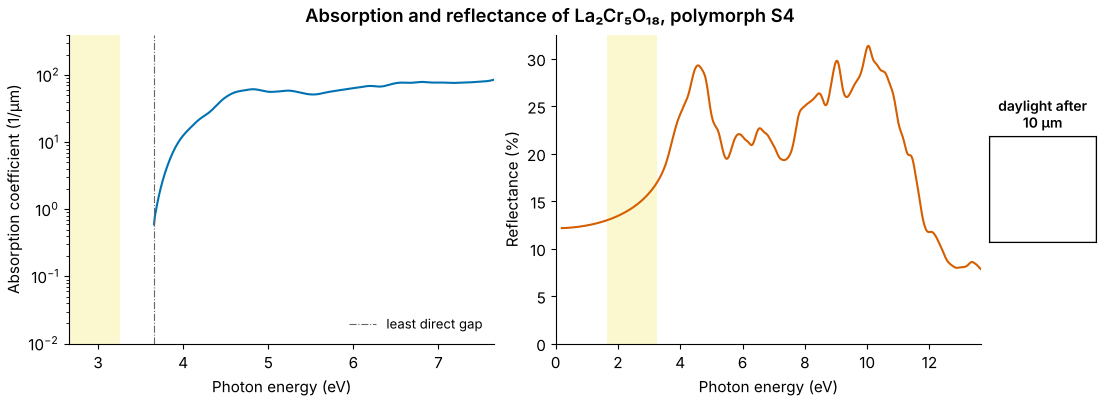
The absorption coefficient of the mean permittivity (left), and the reflectance face on as a mean over polarisations, smoothed by 0.05 eV (middle), moved up by 1.13 eV to HSE06's gap. Yellow marks the visible range. The square is the colour of daylight after 10 µm of the crystal, with no loss to reflection.

Daylight that has passed 10 µm of the crystal has the CIELAB coordinates L* 100, a* 0, b* 0, which is colourless. With no shift it has L* 98, a* -26, b* 108, which is yellow. Daylight and the eye are the CIE's standards, D65 and the observer of 1931. Excitons, which are left out, absorb below the gap, and so could colour it.

These are the most prominent peaks of the mean ε₂ between bands below 14 eV, after smoothing by 0.1 eV. The shares are those of the transitions within 0.25 eV of each, by the shells on which they start and end.

| Energy (eV) | ε₂ | Largest shares |
| --- | --- | --- |
| 4.66 | 6.30 | O p → Cr d 64% and O p → O p 27% |
| 6.50 | 4.48 | O p → Cr d 52% and O p → O p 24% |
| 7.90 | 4.80 | O p → Cr d 41%, O p → O p 19% and O p → La f 13% |

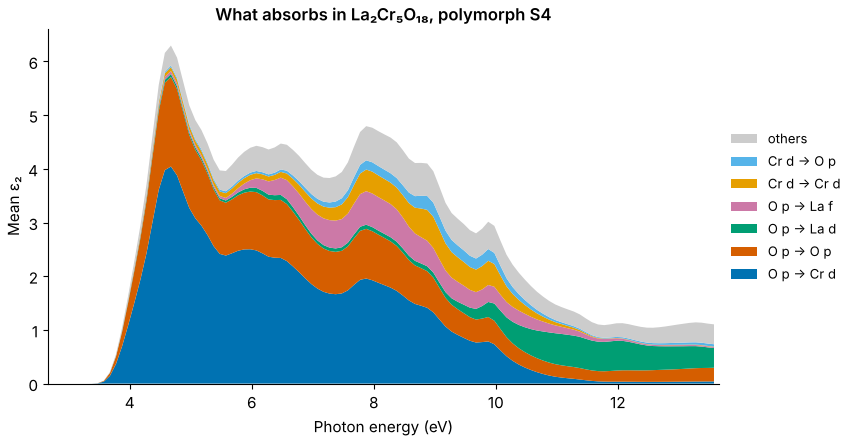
The mean ε₂, moved up by 1.13 eV to HSE06's gap, smoothed by 0.1 eV and split by the shells on which its transitions start and end. The shares are those at the coarser mesh's points, by the states' weights in the atoms' spheres.

#### Energy loss and films

A fast electron loses energy in proportion to −Im(1/ε), which peaks at a plasmon, where ε₁ passes through zero. A peak at which ε₁ stays far from zero comes from transitions between bands, and the main plasmon can lie above the range shown. Local fields, which are left out, move such peaks, and transitions above 30 eV count here only by their static part. The curve is highest near the end of its range, and isn't reliable there, since local fields can damp such a rise strongly and the calculated bands are running out.

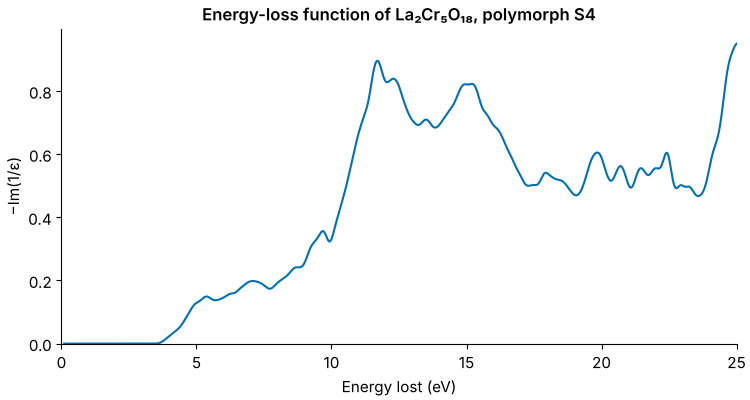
The loss function of the mean permittivity, as fast electrons would see it at small angles, moved up by 1.13 eV to HSE06's gap, smoothed by 0.1 eV.

| Peak (eV) | −Im(1/ε) | ε₁ there | ε₂ there |
| --- | --- | --- | --- |
| 11.70 | 0.90 | 0.12 | 1.07 |
| 15.20 | 0.82 | 0.54 | 0.87 |
| 19.84 | 0.61 | 0.80 | 1.02 |
| 22.42 | 0.60 | 0.67 | 1.17 |

A free-standing film of thickness d passes the share |(1 − r²) e^(iδ) / (1 − r² e^(2iδ))|² of the light, with r = (√ε − 1)/(√ε + 1) and δ = 2π √ε d/λ. The table gives it in %, for the mean permittivity.

| Wavelength (nm) | 50 nm | 200 nm | 1000 nm |
| --- | --- | --- | --- |
| 193 | 2.2 | 0.0 | 0.0 |
| 248 | 4.5 | 0.0 | 0.0 |
| 355 | 58.6 | 77.4 | 82.1 |
| 405 | 53.7 | 61.5 | 52.9 |
| 486 | 56.2 | 83.8 | 81.8 |
| 589 | 62.0 | 58.0 | 62.1 |
| 656 | 65.8 | 67.4 | 59.1 |
| 1064 | 81.9 | 80.0 | 97.9 |
| 1550 | 90.3 | 61.2 | 69.2 |
| 2500 | 96.0 | 67.9 | 67.2 |

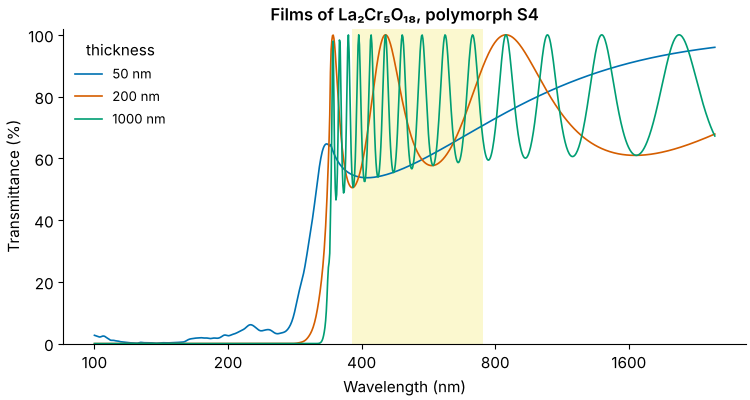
The transmittance of free-standing films of fine grains, with their interference fringes, moved up by 1.13 eV to HSE06's gap. Yellow marks the visible range.

#### Refractive index

Under the gap the principal indices are the roots of the tensor's eigenvalues, and the birefringence is the greatest less the least. The lattice's part, which lowers the index in the infrared, is left out.

| Wavelength (nm) | Least | Middle | Greatest | Mean | Birefringence |
| --- | --- | --- | --- | --- | --- |
| 355 | 2.439 | 2.474 | 2.616 | 2.510 | 0.178 |
| 405 | 2.290 | 2.306 | 2.420 | 2.339 | 0.130 |
| 486 | 2.182 | 2.207 | 2.300 | 2.230 | 0.117 |
| 589 | 2.122 | 2.151 | 2.234 | 2.169 | 0.112 |
| 656 | 2.100 | 2.131 | 2.210 | 2.147 | 0.110 |
| 1064 | 2.050 | 2.084 | 2.156 | 2.097 | 0.106 |
| 1550 | 2.036 | 2.071 | 2.141 | 2.082 | 0.105 |
| 2500 | 2.028 | 2.063 | 2.132 | 2.074 | 0.104 |
| 5000 | 2.024 | 2.060 | 2.128 | 2.071 | 0.104 |

The Abbe number is (n₅₈₉ − 1)/(n₄₈₆ − n₆₅₆) = 1.1691/0.08236 = 14. Infrared phonons and excitons, which are missing, would both lower it.

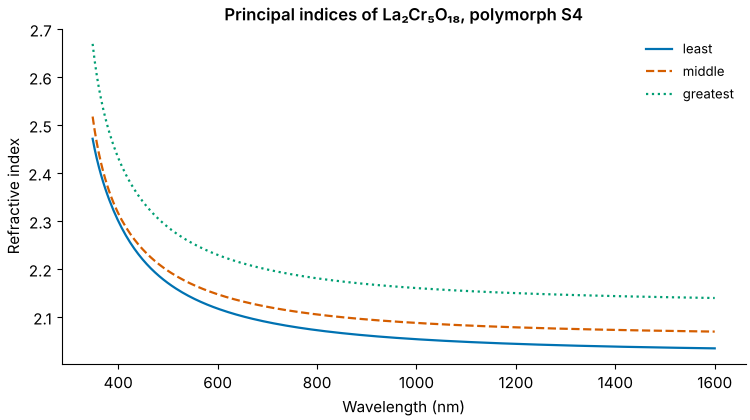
The three principal refractive indices where the crystal doesn't absorb by direct transitions, moved up by 1.13 eV to HSE06's gap. The lattice's part is left out.

Up to 2.74 eV the mean permittivity fits Sellmeier's form n² = 2.3057 + 1.9804 λ²/(λ² − 0.06089), with λ in µm, and misses by 4.7e-04 as a root mean square. From it come the group index, n − λ dn/dλ, and the dispersion of the group velocity, λ³/(2πc²) d²n/dλ². The lattice's part, which turns the dispersion negative in the infrared, is left out.

| Wavelength (nm) | Index | Group index | Dispersion (fs²/mm) |
| --- | --- | --- | --- |
| 486 | 2.230 | 2.646 | 1503 |
| 589 | 2.170 | 2.405 | 920 |
| 656 | 2.148 | 2.325 | 736 |
| 1064 | 2.097 | 2.154 | 342 |
| 1550 | 2.083 | 2.108 | 215 |
| 2500 | 2.075 | 2.084 | 127 |

#### Excitons

The gap is indirect, so this is the exciton between the two band edges, and not the one that light makes directly. The band structure's run gave the edges' curvatures along x, y and z, as inverse masses in units of the free electron's: 0.068, 0.115, 0.121 for holes and 0.325, 0.378, 0.136 for electrons. Their means are 0.101 and 0.280, so the reduced mass is μ = 1/(0.101 + 0.280) = 2.625. With the electronic permittivity ε = 4.29, the hydrogen model binds an exciton by 13.606 eV × μ/ε² = 1944 meV, at a radius of 0.529 Å × ε/μ = 0.9 Å. That radius is under 8 Å, the least at which the model is trusted here, so the number only says that the exciton is tightly bound.

#### As a solar absorber

A film of thickness d with a mirror behind it absorbs the share 1 − exp(−2αd) of each energy in the standard spectrum AM1.5G (ASTM G173, 1000 W/m²), which gives its short-circuit current J. Its dark current is taken as the emission of a perfect absorber with its gap of 3.6298 eV, without spin–orbit coupling, at 300 K: J₀ = 2πq (kT)³ (x² + 2x + 2) exp(−x)/(h³c²) = 5.76e-55 mA/cm², with q the electron's charge and x the gap over kT. So a weak edge lowers the current, and isn't allowed to raise the open-circuit voltage, V = kT ln(J/J₀ + 1)/q. The efficiency is the greatest power on the diode's curve, J × V × the fill factor, over the sunlight's. All the sunlight above the gap would give 0.3 mA/cm² and 0.8%, which is Shockley and Queisser's limit. Defects, reflection and transport are left out.

| Thickness (nm) | J (mA/cm²) | Share of the light above the gap (%) | V (V) | Fill factor | Efficiency (%) |
| --- | --- | --- | --- | --- | --- |
| 50 | 0.07 | 26 | 3.159 | 0.953 | 0.2 |
| 100 | 0.11 | 41 | 3.171 | 0.953 | 0.3 |
| 200 | 0.15 | 57 | 3.179 | 0.953 | 0.5 |
| 500 | 0.20 | 76 | 3.187 | 0.953 | 0.6 |
| 1000 | 0.22 | 83 | 3.189 | 0.953 | 0.7 |
| 2000 | 0.22 | 86 | 3.190 | 0.953 | 0.7 |
| 5000 | 0.22 | 87 | 3.190 | 0.953 | 0.7 |

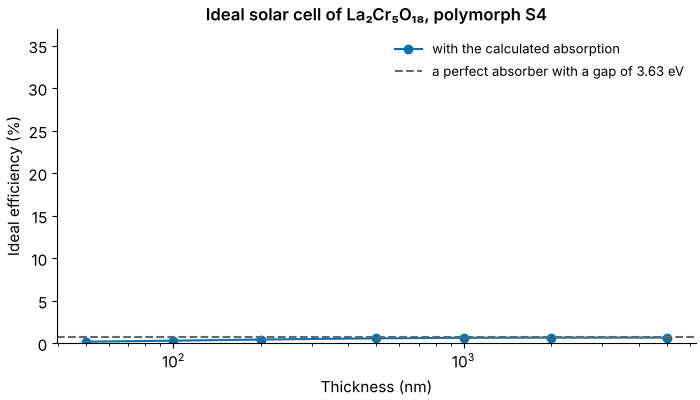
An ideal solar cell's efficiency against the film's thickness, with two passes of the light and a perfect absorber's dark current.

#### Error bars

Each value was found again from the coarser mesh's spectrum, and with the gap raised by its own error bar. Its error bar is the root of the sum of the two changes' squares. That covers the sampling of the Brillouin zone alone. The last column has each value with r²SCAN+rVV10's own gap, and so shows how much it hangs on the functional. Neither covers excitons, local fields or the lattice's motion.

|  | Finer mesh | Coarser mesh | Gap raised by its error bar | ± | With no shift |
| --- | --- | --- | --- | --- | --- |
| Mean electronic permittivity after the shift | 4.286 | 4.286 | 4.278 | 0.007 | 4.945 |
| Least principal permittivity | 4.094 | 4.094 | 4.087 | 0.007 | 4.722 |
| Greatest principal permittivity | 4.525 | 4.525 | 4.517 | 0.008 | 5.245 |
| Mean index at 589 nm | 2.1691 | 2.1692 | 2.1665 | 0.0026 | 2.4541 |
| Birefringence at 589 nm without local fields | 0.1122 | 0.1122 | 0.1120 | 0.0002 | 0.1441 |
| Abbe number | 14.2 | 14.2 | 14.3 | 0.1 | – |
| Energy at which absorption first reaches 1 per µm (eV) | 3.682 | 3.687 | 3.698 | 0.016 | 2.583 |
| Absorption 0.5 eV above the least direct gap (1/µm) | 20.20 | 20.11 | 20.28 | 0.12 | 14.53 |
| Absorption 1 eV above the least direct gap (1/µm) | 57.49 | 57.54 | 57.69 | 0.21 | 43.04 |
| Ideal solar efficiency of a 500 nm film (%) | 0.59 | 0.59 | 0.55 | 0.05 | 10.75 |
| Ideal solar efficiency of a 2 µm film (%) | 0.68 | 0.68 | 0.63 | 0.04 | 11.68 |
| Solar limit of a perfect absorber with the same gap (%) | 0.79 | 0.79 | 0.73 | 0.05 | 12.48 |
| Reflectance at 589 nm (%) | 13.61 | 13.61 | 13.57 | 0.04 | 17.72 |

The error bar of HSE06's gaps is the 0.0153 eV between its two meshes, and covers the mesh alone.

#### Limits

The shift rests on HSE06. Another hybrid can give another gap, which the error bars don't cover.

The exciton's radius is too small for the hydrogen model, so its binding is only a rough size.

Local fields differ between the axes, so they can change the birefringence by far more than its error bar here. A self-consistent response to a field includes them, and this spectrum doesn't.

Gaussians at a few k-points give the absorption just above the edge as separate bumps, and what they spill under the least direct gap is cut from ε₂ but kept in ε₁. So the onset and any thin film's efficiency are rough.



Further known sources of error: the limited number of empty bands.

## Carrier masses of La2Cr5O18 (S4)

The bands are VASP's, in r²SCAN, with a Hubbard U where the polymorph has one.

The values are those of state S4, which stands for the polymorph.

### The bands

The cell, in Å, is the one relaxed in r²SCAN+rVV10, with 50 atoms. Tensors below are in its Cartesian frame, directions in square brackets are the nearest short multiples of its vectors, within 8°, and k-points are fractions of its reciprocal vectors.

```
    8.9765    -0.0160    -0.0236
    0.4086     8.9161    -0.0147
    3.1666     2.8375     9.4959
```

The density was found in r²SCAN without spin–orbit coupling, in VASP, with plane waves to 500 eV on a 3×3×3 mesh. rVV10, which serves the forces, is left out. The density didn't settle in a first try, of 73 steps, which the time below includes.

VASP printed these iterations, with the energy, its change and the residuals:

```
       N       E                     dE             d eps       ncg     rms          rms(c)
DAV:   1     0.122186575566E+05    0.12219E+05   -0.12525E+05 11868   0.406E+03
DAV:   2     0.483634068149E+04   -0.73823E+04   -0.66399E+04  9969   0.174E+03
DAV:   3     0.121714035084E+04   -0.36192E+04   -0.33518E+04 12522   0.952E+02
DAV:   4    -0.115171643979E+03   -0.13323E+04   -0.12309E+04 13410   0.631E+02
DAV:   5    -0.628211696719E+03   -0.51304E+03   -0.44231E+03 13773   0.386E+02
DAV:   6    -0.866355953322E+03   -0.23814E+03   -0.22137E+03 13632   0.268E+02    0.115E+02
DAV:   7    -0.723723831219E+03    0.14263E+03   -0.72434E+02 13713   0.197E+02    0.104E+02
DAV:   8    -0.614680715734E+03    0.10904E+03   -0.27037E+02 13290   0.154E+02    0.747E+01
DAV:   9    -0.636239694481E+03   -0.21559E+02   -0.50749E+02 11277   0.236E+02    0.821E+01
DAV:  10    -0.752107123700E+03   -0.11587E+03   -0.84235E+02 13776   0.155E+02    0.130E+02
DAV:  11    -0.992086605049E+03   -0.23998E+03   -0.45597E+02 12696   0.171E+02    0.182E+02
DAV:  12    -0.105247852974E+04   -0.60392E+02   -0.26530E+02 13776   0.145E+02    0.197E+02
DAV:  13    -0.101418800947E+04    0.38291E+02   -0.89128E+01 13776   0.859E+01    0.197E+02
DAV:  14    -0.111375836541E+04   -0.99570E+02   -0.58503E+01 12657   0.681E+01    0.210E+02
DAV:  15    -0.119892869712E+04   -0.85170E+02   -0.54307E+01 13776   0.562E+01    0.216E+02
DAV:  16    -0.118158764499E+04    0.17341E+02   -0.21519E+01 13560   0.513E+01    0.213E+02
DAV:  17    -0.118818763635E+04   -0.66000E+01   -0.71808E+00 13776   0.222E+01    0.215E+02
DAV:  18    -0.107941745008E+04    0.10877E+03   -0.25433E+01  7272   0.984E+01    0.197E+02
DAV:  19    -0.100136015169E+04    0.78057E+02   -0.15380E+01 11436   0.542E+01    0.184E+02
DAV:  20    -0.892875989614E+03    0.10848E+03   -0.25880E+01 10461   0.640E+01    0.162E+02
DAV:  21    -0.884700628641E+03    0.81754E+01   -0.17776E+01 13776   0.252E+01    0.157E+02
DAV:  22    -0.887818129151E+03   -0.31175E+01   -0.26769E+00 13776   0.154E+01    0.158E+02
DAV:  23    -0.873627646416E+03    0.14190E+02   -0.16923E+00 13074   0.990E+00    0.155E+02
DAV:  24    -0.811868184872E+03    0.61759E+02   -0.46667E+00 10236   0.360E+01    0.140E+02
DAV:  25    -0.759785584752E+03    0.52083E+02   -0.17947E+01 13704   0.336E+01    0.122E+02
DAV:  26    -0.717981242665E+03    0.41804E+02   -0.50952E+00  9768   0.335E+01    0.107E+02
DAV:  27    -0.714953630700E+03    0.30276E+01   -0.75844E+00 13776   0.130E+01    0.103E+02
DAV:  28    -0.719125962447E+03   -0.41723E+01   -0.12549E+00 13452   0.121E+01    0.105E+02
DAV:  29    -0.715880228981E+03    0.32457E+01   -0.50446E-01 13272   0.551E+00    0.103E+02
DAV:  30    -0.652692148010E+03    0.63188E+02   -0.15225E+01 11964   0.542E+01    0.697E+01
DAV:  31    -0.643400260706E+03    0.92919E+01   -0.11644E+01 13776   0.257E+01    0.595E+01
DAV:  32    -0.641371098109E+03    0.20292E+01   -0.31398E+00 13776   0.144E+01    0.569E+01
DAV:  33    -0.640747665653E+03    0.62343E+00   -0.13660E+00 13776   0.958E+00    0.555E+01
DAV:  34    -0.634498919857E+03    0.62487E+01   -0.15002E+00 12054   0.115E+01    0.500E+01
DAV:  35    -0.636521630747E+03   -0.20227E+01   -0.66367E-01 13758   0.953E+00    0.505E+01
DAV:  36    -0.620631098293E+03    0.15891E+02   -0.81807E+00 12450   0.330E+01    0.294E+01
DAV:  37    -0.618818066376E+03    0.18130E+01   -0.43844E+00 13704   0.183E+01    0.236E+01
DAV:  38    -0.618326886004E+03    0.49118E+00   -0.11736E+00 13773   0.863E+00    0.223E+01
DAV:  39    -0.618161564915E+03    0.16532E+00   -0.56909E-01 13776   0.596E+00    0.212E+01
DAV:  40    -0.616853806049E+03    0.13078E+01   -0.89865E-01 13164   0.817E+00    0.155E+01
DAV:  41    -0.616048572654E+03    0.80523E+00   -0.11222E+00 13398   0.875E+00    0.105E+01
DAV:  42    -0.615859767197E+03    0.18881E+00   -0.51000E-01 13776   0.557E+00    0.932E+00
DAV:  43    -0.615849307416E+03    0.10460E-01   -0.18483E-01 13776   0.321E+00    0.888E+00
DAV:  44    -0.615914319999E+03   -0.65013E-01   -0.69792E-02 13776   0.234E+00    0.901E+00
DAV:  45    -0.615469322576E+03    0.44500E+00   -0.25727E-01 12984   0.588E+00    0.582E+00
DAV:  46    -0.615258635115E+03    0.21069E+00   -0.20874E-01 12642   0.528E+00    0.412E+00
DAV:  47    -0.615239368731E+03    0.19266E-01   -0.13182E-01 13776   0.278E+00    0.447E+00
DAV:  48    -0.615255952278E+03   -0.16584E-01   -0.55099E-02 13776   0.193E+00    0.443E+00
DAV:  49    -0.615295586846E+03   -0.39635E-01   -0.20127E-02 13524   0.128E+00    0.440E+00
DAV:  50    -0.615206666427E+03    0.88920E-01   -0.47222E-02 12930   0.305E+00    0.335E+00
DAV:  51    -0.615173092691E+03    0.33574E-01   -0.32103E-02 13776   0.166E+00    0.304E+00
DAV:  52    -0.615104216872E+03    0.68876E-01   -0.13087E-01 12942   0.322E+00    0.237E+00
DAV:  53    -0.615073682276E+03    0.30535E-01   -0.97950E-02 12660   0.322E+00    0.211E+00
DAV:  54    -0.615074776772E+03   -0.10945E-02   -0.60140E-02 13773   0.151E+00    0.209E+00
DAV:  55    -0.615079845286E+03   -0.50685E-02   -0.16257E-02 11922   0.109E+00    0.220E+00
DAV:  56    -0.615056115543E+03    0.23730E-01   -0.22483E-02 11994   0.175E+00    0.226E+00
DAV:  57    -0.615054294587E+03    0.18210E-02   -0.64696E-02 12912   0.217E+00    0.174E+00
DAV:  58    -0.615057582221E+03   -0.32876E-02   -0.36064E-02 13776   0.130E+00    0.146E+00
DAV:  59    -0.615049069109E+03    0.85131E-02   -0.14476E-02 12210   0.125E+00    0.900E-01
DAV:  60    -0.615046811928E+03    0.22572E-02   -0.14796E-02 11841   0.104E+00    0.658E-01
DAV:  61    -0.615047703245E+03   -0.89132E-03   -0.64236E-03 11913   0.646E-01    0.599E-01
DAV:  62    -0.615047882503E+03   -0.17926E-03   -0.34314E-03  9735   0.488E-01    0.435E-01
DAV:  63    -0.615048030775E+03   -0.14827E-03   -0.19771E-03  9996   0.372E-01    0.441E-01
DAV:  64    -0.615047929550E+03    0.10123E-03   -0.54435E-04  7728   0.284E-01    0.454E-01
DAV:  65    -0.615047847847E+03    0.81703E-04   -0.34109E-04  6477   0.228E-01    0.488E-01
DAV:  66    -0.615047969960E+03   -0.12211E-03   -0.19267E-04  5712   0.224E-01    0.516E-01
DAV:  67    -0.615047209768E+03    0.76019E-03   -0.15158E-04  5709   0.310E-01    0.404E-01
DAV:  68    -0.615046982880E+03    0.22689E-03   -0.84902E-04  8088   0.290E-01    0.305E-01
DAV:  69    -0.615046830223E+03    0.15266E-03   -0.73937E-04  7959   0.312E-01    0.274E-01
DAV:  70    -0.615046639520E+03    0.19070E-03   -0.24865E-03 10680   0.341E-01    0.179E-01
DAV:  71    -0.615046752837E+03   -0.11332E-03   -0.70339E-04  8400   0.381E-01    0.175E-01
DAV:  72    -0.615046727794E+03    0.25043E-04   -0.24149E-04  5505   0.253E-01    0.150E-01
DAV:  73    -0.615046739495E+03   -0.11701E-04   -0.11943E-03  8448   0.308E-01    0.136E-01
DAV:  74    -0.615046848931E+03   -0.10944E-03   -0.42376E-04  6063   0.273E-01    0.133E-01
DAV:  75    -0.615046870532E+03   -0.21601E-04   -0.12095E-04  4749   0.203E-01    0.131E-01
DAV:  76    -0.615046978611E+03   -0.10808E-03   -0.18465E-04  5163   0.198E-01    0.141E-01
DAV:  77    -0.615046954837E+03    0.23774E-04   -0.19681E-04  5019   0.216E-01    0.131E-01
DAV:  78    -0.615046900885E+03    0.53951E-04   -0.10253E-04  4731   0.177E-01    0.118E-01
DAV:  79    -0.615046865127E+03    0.35759E-04   -0.77698E-05  4704   0.166E-01    0.113E-01
DAV:  80    -0.615046765697E+03    0.99430E-04   -0.64033E-05  4704   0.153E-01    0.976E-02
DAV:  81    -0.615046719126E+03    0.46571E-04   -0.60163E-05  4704   0.143E-01    0.848E-02
DAV:  82    -0.615046673648E+03    0.45478E-04   -0.57169E-05  4704   0.143E-01    0.755E-02
DAV:  83    -0.615046664312E+03    0.93358E-05   -0.50717E-05  4704   0.129E-01
   1 F= -.61504666E+03 E0= -.61504666E+03  d E =-.112990E-14
```

Transport needs the bands' slopes within a few kT of each edge, which a uniform mesh smooths over where a valley is narrow. So the levels were found on a 6×6×4 mesh. No band bends sharply enough near an edge to need a finer spacing there. The mesh has 76 distinct k-points. 29 valence and 20 conduction bands come within 1.2 eV of the edges, and BoltzTraP2 fitted each by a Fourier series that reaches 95 Å in real space. The density, the levels and the fit took 7871 s on 60 CPUs (AMD EPYC).

These are the levels in eV that VASP returned at those k-points, beginning with the nearest to either edge. V1 is the highest valence level and C1 the lowest conduction level.

| k | V3 | V2 | V1 | C1 | C2 | C3 |
| --- | --- | --- | --- | --- | --- | --- |
| (0, 0, 0) | 0.7127 | 0.7661 | 0.7722 | 3.3079 | 3.3854 | 3.5221 |
| (0.5, 0.5, 0) | 0.7228 | 0.7663 | 0.8142 | 3.4828 | 3.5412 | 3.5606 |
| (0, 0, 0.5) | 0.7557 | 0.7612 | 0.8113 | 3.3414 | 3.3813 | 3.6086 |
| (0.333, 0.5, 0) | 0.7324 | 0.7621 | 0.8112 | 3.4708 | 3.4988 | 3.5490 |
| (0, 0.5, 0.5) | 0.7259 | 0.7647 | 0.8100 | 3.4232 | 3.4649 | 3.5493 |
| (0.5, 0.333, −0.25) | 0.7246 | 0.7574 | 0.8093 | 3.4794 | 3.5321 | 3.5474 |
| (0.167, −0.333, 0.25) | 0.7317 | 0.7401 | 0.8091 | 3.4152 | 3.4525 | 3.5409 |
| (0.333, 0.333, −0.25) | 0.7440 | 0.7689 | 0.8089 | 3.4388 | 3.5084 | 3.5666 |
| (0.167, 0.5, −0.25) | 0.7358 | 0.7671 | 0.8085 | 3.4403 | 3.4771 | 3.5450 |
| (0, 0.333, −0.25) | 0.7393 | 0.7609 | 0.8083 | 3.3944 | 3.4240 | 3.5425 |
| (0, 0.167, 0.5) | 0.7458 | 0.7709 | 0.8081 | 3.3536 | 3.4065 | 3.5803 |
| (0.333, −0.333, 0) | 0.7184 | 0.7649 | 0.8081 | 3.4595 | 3.4841 | 3.5309 |
| (0.333, −0.333, 0.25) | 0.7253 | 0.7440 | 0.8081 | 3.4690 | 3.4973 | 3.5399 |
| (0, 0.333, 0.5) | 0.7318 | 0.7714 | 0.8073 | 3.3917 | 3.4521 | 3.5526 |
| (0.167, 0.5, 0) | 0.7373 | 0.7522 | 0.8067 | 3.4344 | 3.4541 | 3.5195 |
| (0, 0.5, 0) | 0.7349 | 0.7458 | 0.8065 | 3.4129 | 3.4421 | 3.5066 |
| (0.167, 0, 0.5) | 0.7523 | 0.7597 | 0.8063 | 3.3606 | 3.4021 | 3.5873 |
| (0.167, −0.167, 0.5) | 0.7396 | 0.7539 | 0.8057 | 3.3707 | 3.4363 | 3.5858 |
| (0.167, 0.333, −0.25) | 0.7531 | 0.7751 | 0.8056 | 3.4064 | 3.4437 | 3.5609 |
| (0.333, −0.167, 0.25) | 0.7169 | 0.7545 | 0.8054 | 3.4199 | 3.4504 | 3.5499 |
| (0.167, −0.167, 0.25) | 0.7259 | 0.7530 | 0.8044 | 3.3743 | 3.4036 | 3.5578 |
| (0.333, 0.5, −0.25) | 0.7254 | 0.7653 | 0.8044 | 3.4847 | 3.5181 | 3.5459 |
| (0.167, 0.333, 0.5) | 0.7375 | 0.7578 | 0.8039 | 3.4155 | 3.4567 | 3.5210 |
| (0.5, 0.333, 0) | 0.7296 | 0.7667 | 0.8038 | 3.4538 | 3.5213 | 3.5547 |
| (0, 0.167, −0.25) | 0.7424 | 0.7553 | 0.8037 | 3.3486 | 3.3860 | 3.5612 |
| (0.167, −0.333, 0) | 0.7286 | 0.7578 | 0.8034 | 3.4087 | 3.4338 | 3.5369 |
| (0.167, 0.167, 0.5) | 0.7501 | 0.7671 | 0.8030 | 3.3773 | 3.4165 | 3.5489 |
| (0.5, 0.167, −0.25) | 0.7279 | 0.7627 | 0.8025 | 3.4331 | 3.5037 | 3.5383 |
| (0, 0.5, 0.25) | 0.7350 | 0.7636 | 0.8023 | 3.4174 | 3.4527 | 3.5233 |
| (0, 0, 0.25) | 0.7312 | 0.7625 | 0.7937 | 3.3212 | 3.3875 | 3.5453 |
| (0.167, −0.333, −0.25) | 0.7175 | 0.7688 | 0.8002 | 3.3992 | 3.4696 | 3.5488 |
| (0.167, 0, 0) | 0.7138 | 0.7654 | 0.7685 | 3.3223 | 3.4041 | 3.5258 |
| (0.333, 0, 0.5) | 0.7331 | 0.7596 | 0.7995 | 3.4071 | 3.4499 | 3.5585 |
| (0.167, 0.167, −0.25) | 0.7592 | 0.7677 | 0.7992 | 3.3570 | 3.4119 | 3.5675 |
| (0.167, 0.5, 0.5) | 0.7266 | 0.7623 | 0.7987 | 3.4370 | 3.4902 | 3.5284 |
| (0.5, 0, 0.5) | 0.7152 | 0.7568 | 0.7986 | 3.4397 | 3.4768 | 3.5439 |
| (0.167, −0.333, 0.5) | 0.7275 | 0.7630 | 0.7982 | 3.4069 | 3.4915 | 3.5573 |
| (0.167, 0.5, 0.25) | 0.7247 | 0.7450 | 0.7979 | 3.4294 | 3.4659 | 3.5192 |
| (0, 0.333, 0.25) | 0.7241 | 0.7587 | 0.7971 | 3.3794 | 3.4313 | 3.5262 |
| (0.333, 0.167, 0.5) | 0.7361 | 0.7546 | 0.7963 | 3.4247 | 3.4595 | 3.5269 |
| (0.333, −0.167, 0.5) | 0.7261 | 0.7463 | 0.7961 | 3.4217 | 3.4842 | 3.5573 |
| (0.333, 0.167, −0.25) | 0.7573 | 0.7719 | 0.7959 | 3.3938 | 3.4747 | 3.5587 |
| (0.5, 0.5, 0.25) | 0.7294 | 0.7513 | 0.7957 | 3.4909 | 3.5365 | 3.5590 |
| (0, 0.333, 0) | 0.7322 | 0.7501 | 0.7956 | 3.3827 | 3.4067 | 3.5240 |
| (0.333, 0.333, 0) | 0.7442 | 0.7612 | 0.7948 | 3.4162 | 3.4733 | 3.5479 |
| (0.333, 0.5, 0.25) | 0.7282 | 0.7333 | 0.7942 | 3.4760 | 3.4871 | 3.5374 |
| (0.167, 0, −0.25) | 0.7441 | 0.7598 | 0.7935 | 3.3330 | 3.4154 | 3.5568 |
| (0, 0.167, 0) | 0.7191 | 0.7599 | 0.7786 | 3.3290 | 3.3879 | 3.5279 |
| (0.167, 0.333, 0) | 0.7358 | 0.7504 | 0.7928 | 3.3886 | 3.4200 | 3.5283 |
| (0.5, 0.167, 0.5) | 0.7186 | 0.7491 | 0.7922 | 3.4584 | 3.4952 | 3.5300 |
| (0.167, 0, 0.25) | 0.7212 | 0.7579 | 0.7912 | 3.3432 | 3.3998 | 3.5325 |
| (0, 0.167, 0.25) | 0.7195 | 0.7659 | 0.7910 | 3.3328 | 3.4118 | 3.5268 |
| (0.167, −0.167, 0) | 0.7154 | 0.7637 | 0.7890 | 3.3489 | 3.4132 | 3.5362 |
| (0.167, −0.167, −0.25) | 0.7243 | 0.7712 | 0.7885 | 3.3487 | 3.4452 | 3.5474 |
| (0.333, −0.167, 0) | 0.7142 | 0.7662 | 0.7877 | 3.3926 | 3.4628 | 3.5391 |
| (0.333, 0.333, 0.5) | 0.7323 | 0.7458 | 0.7869 | 3.4626 | 3.4926 | 3.5077 |
| (0.333, 0, 0.25) | 0.7141 | 0.7530 | 0.7864 | 3.3850 | 3.4427 | 3.5277 |
| (0.333, −0.333, 0.5) | 0.7220 | 0.7408 | 0.7856 | 3.4598 | 3.5364 | 3.5524 |
| (0.333, −0.333, −0.25) | 0.7242 | 0.7672 | 0.7850 | 3.4493 | 3.5259 | 3.5394 |
| (0.167, 0.167, 0) | 0.7270 | 0.7533 | 0.7698 | 3.3383 | 3.4020 | 3.5276 |
| (0.333, 0, −0.25) | 0.7481 | 0.7590 | 0.7831 | 3.3751 | 3.4738 | 3.5452 |
| (0.167, 0.167, 0.25) | 0.7204 | 0.7507 | 0.7788 | 3.3514 | 3.4151 | 3.5105 |
| (0.167, 0.333, 0.25) | 0.7211 | 0.7489 | 0.7782 | 3.3945 | 3.4298 | 3.5134 |
| (0.5, 0.167, 0) | 0.7389 | 0.7636 | 0.7779 | 3.4099 | 3.4991 | 3.5338 |
| (0.5, 0, 0.25) | 0.7300 | 0.7598 | 0.7771 | 3.4096 | 3.4951 | 3.5238 |
| (0.5, 0.333, 0.5) | 0.7221 | 0.7399 | 0.7770 | 3.4989 | 3.5140 | 3.5374 |
| (0.333, −0.167, −0.25) | 0.7345 | 0.7584 | 0.7757 | 3.3961 | 3.5000 | 3.5434 |
| (0.333, 0.5, 0.5) | 0.7243 | 0.7529 | 0.7755 | 3.4813 | 3.5138 | 3.5338 |
| (0.333, 0.167, 0) | 0.7424 | 0.7552 | 0.7701 | 3.3728 | 3.4520 | 3.5368 |
| (0.5, 0.333, 0.25) | 0.7319 | 0.7494 | 0.7691 | 3.4613 | 3.5115 | 3.5570 |
| (0.333, 0.333, 0.25) | 0.7185 | 0.7388 | 0.7681 | 3.4294 | 3.4637 | 3.5250 |
| (0.333, 0, 0) | 0.7281 | 0.7589 | 0.7660 | 3.3616 | 3.4519 | 3.5318 |
| (0.5, 0, 0) | 0.7410 | 0.7522 | 0.7652 | 3.3914 | 3.4920 | 3.5264 |
| (0.5, 0.5, 0.5) | 0.7155 | 0.7478 | 0.7641 | 3.5096 | 3.5166 | 3.5649 |
| (0.333, 0.167, 0.25) | 0.7202 | 0.7428 | 0.7606 | 3.3911 | 3.4512 | 3.5144 |
| (0.5, 0.167, 0.25) | 0.7288 | 0.7481 | 0.7563 | 3.4239 | 3.4996 | 3.5324 |

BoltzTraP2 returned 0.8142 eV for the valence band's top and 3.3079 eV for the conduction band's bottom. Their difference is a gap of 2.494 eV, against 2.505 eV in the run that relaxed the cell, which had rVV10 and other settings. A semilocal gap is too narrow, and a hybrid functional widens it by mixing in exact exchange. In separate runs in our DFT code, the dielectric-dependent hybrid of r²SCAN made this state's gap 2.212 eV wider than r²SCAN did, so for transport the two sides were moved that much further apart. That matters only for carriers that heat excites across it, and leaves the masses as they are.

A series can swing between its points, so 40 further k-points beside the edges were calculated and kept out of the fit:

| k | V1 calculated | V1 fitted | C1 calculated | C1 fitted |
| --- | --- | --- | --- | --- |
| (0.007, 0.012, −0.007) | 0.7721 | 0.7722 | 3.3081 | 3.3080 |
| (−0.019, 0.009, 0.039) | 0.7728 | 0.7728 | 3.3083 | 3.3082 |
| (0.047, −0.032, 0.024) | 0.7743 | 0.7734 | 3.3107 | 3.3105 |
| (−0.038, −0.059, 0.102) | 0.7792 | 0.7779 | 3.3141 | 3.3141 |
| (0.007, 0.012, 0.243) | 0.7920 | 0.7922 | 3.3203 | 3.3202 |
| (−0.019, 0.009, 0.289) | 0.7980 | 0.7983 | 3.3243 | 3.3246 |
| (0.047, −0.032, 0.274) | 0.7976 | 0.7979 | 3.3296 | 3.3298 |
| (−0.038, −0.059, 0.352) | 0.8070 | 0.8071 | 3.3370 | 3.3371 |
| (0.007, 0.012, 0.493) | 0.8112 | 0.8112 | 3.3414 | 3.3415 |
| (−0.019, 0.009, −0.461) | 0.8108 | 0.8108 | 3.3413 | 3.3413 |
| (0.047, −0.032, −0.476) | 0.8106 | 0.8106 | 3.3418 | 3.3422 |
| (−0.038, −0.059, −0.398) | 0.8046 | 0.8052 | 3.3375 | 3.3387 |
| (0.007, 0.178, −0.007) | 0.7793 | 0.7794 | 3.3320 | 3.3323 |
| (−0.019, 0.175, 0.039) | 0.7800 | 0.7799 | 3.3305 | 3.3301 |
| (0.047, 0.135, 0.024) | 0.7720 | 0.7727 | 3.3214 | 3.3212 |
| (−0.038, 0.108, 0.102) | 0.7790 | 0.7786 | 3.3173 | 3.3163 |
| (0.007, 0.178, 0.243) | 0.7906 | 0.7903 | 3.3348 | 3.3348 |
| (−0.019, 0.175, 0.289) | 0.7946 | 0.7949 | 3.3370 | 3.3374 |
| (0.047, 0.135, 0.274) | 0.7909 | 0.7915 | 3.3318 | 3.3325 |
| (−0.038, 0.108, 0.352) | 0.8001 | 0.8009 | 3.3330 | 3.3340 |
| (0.007, −0.488, 0.493) | 0.8099 | 0.8099 | 3.4229 | 3.4229 |
| (−0.019, −0.491, −0.461) | 0.8091 | 0.8091 | 3.4228 | 3.4224 |
| (0.047, 0.468, −0.476) | 0.8098 | 0.8096 | 3.4239 | 3.4233 |
| (−0.038, 0.441, −0.398) | 0.8049 | 0.8056 | 3.4171 | 3.4169 |
| (0.174, 0.012, −0.007) | 0.7668 | 0.7676 | 3.3231 | 3.3232 |
| (0.148, 0.009, 0.039) | 0.7710 | 0.7692 | 3.3203 | 3.3201 |
| (0.214, −0.032, 0.024) | 0.7730 | 0.7716 | 3.3345 | 3.3342 |
| (0.129, −0.059, 0.102) | 0.7831 | 0.7812 | 3.3268 | 3.3265 |
| (0.174, −0.322, 0.243) | 0.8092 | 0.8093 | 3.4147 | 3.4147 |
| (0.148, −0.325, 0.289) | 0.8090 | 0.8088 | 3.4087 | 3.4083 |
| (0.214, −0.365, 0.274) | 0.8070 | 0.8069 | 3.4330 | 3.4352 |
| (0.129, −0.392, 0.352) | 0.8034 | 0.8033 | 3.4164 | 3.4165 |
| (0.341, −0.488, −0.007) | 0.8120 | 0.8120 | 3.4755 | 3.4742 |
| (0.315, −0.491, 0.039) | 0.8097 | 0.8100 | 3.4703 | 3.4681 |
| (0.381, 0.468, 0.024) | 0.8100 | 0.8101 | 3.4672 | 3.4699 |
| (0.295, 0.441, 0.102) | 0.7997 | 0.7999 | 3.4464 | 3.4475 |
| (−0.493, −0.488, −0.007) | 0.8140 | 0.8140 | 3.4823 | 3.4824 |
| (0.481, −0.491, 0.039) | 0.8137 | 0.8138 | 3.4832 | 3.4830 |
| (−0.453, 0.468, 0.024) | 0.8136 | 0.8137 | 3.4849 | 3.4833 |
| (0.462, 0.441, 0.102) | 0.8045 | 0.8047 | 3.4714 | 3.4733 |

Over all the bands, weighted by how near each level is to its edge, the root mean square miss is 1.2 meV. The series doesn't overshoot the calculated edges.

### Valleys and band edges

A valley is a minimum of a band's distance from the gap. Minima with a barrier of under 15 meV between them count as one valley, which is placed at a point of symmetry if it holds one, and its depth is that of its lowest point. These lie within 0.3 eV of their edge. Copies are those that symmetry makes, less any that are joined in that way, and more copies or bands hold more carriers at the same energy.

| Carriers | k | Depth (eV) | Copies | Bands |
| --- | --- | --- | --- | --- |
| holes | (0.5, 0.5, 0) | 0.000 | 1 | 1 |
| holes | (0.5, 0.5, 0) | 0.038 | 1 | 1 |
| holes | (0, 0, 0.5) | 0.051 | 1 | 1 |
| holes | (0, 0.5, 0.5) | 0.092 | 1 | 1 |
| holes | (0.5, 0.5, 0.5) | 0.127 | 1 | 1 |
| holes | (0, 0, 0) | 0.192 | 1 | 1 |
| holes | (0.146, 0.125, −0.208) | 0.234 | 2 | 1 |
| holes | (0.5, 0.5, 0.5) | 0.295 | 1 | 1 |
| electrons | (0, 0, 0) | 0.000 | 1 | 1 |
| electrons | (0, 0, 0.5) | 0.073 | 1 | 1 |
| electrons | (0, 0.5, 0) | 0.193 | 1 | 1 |
| electrons | (0.25, −0.458, −0.104) | 0.244 | 2 | 1 |
| electrons | (0.5, 0.5, 0) | 0.291 | 1 | 1 |

The highest valence band is 0.06 eV wide among the calculated points, and the lowest conduction band 0.20 eV.

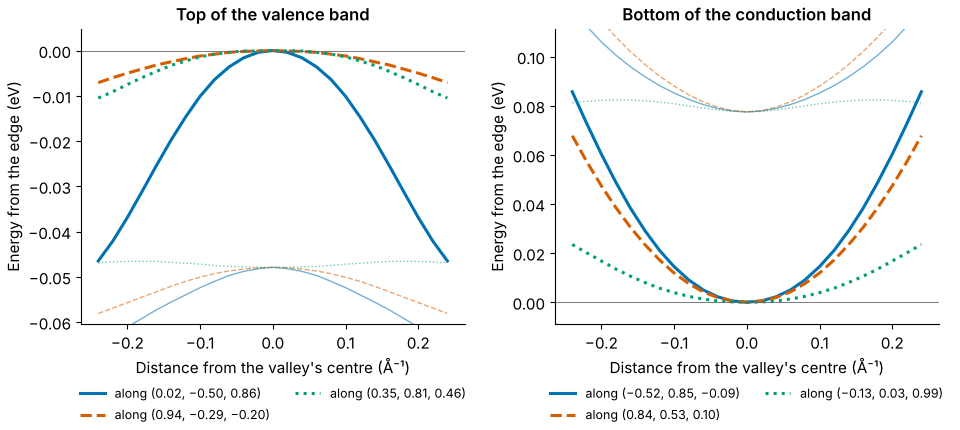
The interpolated bands of La2Cr5O18 (S4) near each edge, in r²SCAN, along the three principal axes of that side's conductivity. Thick lines are the band at the edge, and thin ones any of the next three that come into view. The two panels have their own scales.

The band at the holes' edge, in eV from that edge, through k = (0.5, 0.5, 0):

| Distance (Å⁻¹) | Along (0.02, −0.50, 0.86) | Along (0.94, −0.29, −0.20) | Along (0.35, 0.81, 0.46) |
| --- | --- | --- | --- |
| −0.24 | −0.0465 | −0.0071 | −0.0105 |
| −0.22 | −0.0421 | −0.0060 | −0.0091 |
| −0.20 | −0.0369 | −0.0050 | −0.0075 |
| −0.18 | −0.0312 | −0.0041 | −0.0060 |
| −0.16 | −0.0254 | −0.0032 | −0.0046 |
| −0.14 | −0.0198 | −0.0025 | −0.0033 |
| −0.12 | −0.0147 | −0.0018 | −0.0023 |
| −0.10 | −0.0101 | −0.0012 | −0.0014 |
| −0.08 | −0.0064 | −0.0008 | −0.0008 |
| −0.06 | −0.0036 | −0.0004 | −0.0004 |
| −0.04 | −0.0016 | −0.0002 | −0.0001 |
| −0.02 | −0.0004 | −0.0001 | −0.0001 |
| 0.00 | 0.0000 | 0.0000 | 0.0000 |
| 0.02 | −0.0004 | −0.0001 | −0.0001 |
| 0.04 | −0.0016 | −0.0002 | −0.0001 |
| 0.06 | −0.0036 | −0.0004 | −0.0004 |
| 0.08 | −0.0064 | −0.0008 | −0.0008 |
| 0.10 | −0.0101 | −0.0012 | −0.0014 |
| 0.12 | −0.0147 | −0.0018 | −0.0023 |
| 0.14 | −0.0198 | −0.0025 | −0.0033 |
| 0.16 | −0.0254 | −0.0032 | −0.0046 |
| 0.18 | −0.0312 | −0.0041 | −0.0060 |
| 0.20 | −0.0369 | −0.0050 | −0.0075 |
| 0.22 | −0.0421 | −0.0060 | −0.0091 |
| 0.24 | −0.0465 | −0.0071 | −0.0105 |

Its rise is its mean move away from the gap at ±0.04 Å⁻¹, and a parabola has m/mₑ = 3.81 eV Å² × k² over that rise. These masses are the fitted series' at this one point, and the next section's average over all the warm carriers.

| Along | Rise (meV) | Mass (mₑ) |
| --- | --- | --- |
| (0.02, −0.50, 0.86) | 1.60 | 3.8 |
| (0.94, −0.29, −0.20) | 0.20 | flat |
| (0.35, 0.81, 0.46) | 0.10 | flat |

The band at the electrons' edge, in eV from that edge, through k = (0, 0, 0):

| Distance (Å⁻¹) | Along (−0.52, 0.85, −0.09) | Along (0.84, 0.53, 0.10) | Along (−0.13, 0.03, 0.99) |
| --- | --- | --- | --- |
| −0.24 | 0.0857 | 0.0678 | 0.0235 |
| −0.22 | 0.0727 | 0.0572 | 0.0201 |
| −0.20 | 0.0603 | 0.0474 | 0.0168 |
| −0.18 | 0.0488 | 0.0385 | 0.0135 |
| −0.16 | 0.0383 | 0.0305 | 0.0106 |
| −0.14 | 0.0291 | 0.0234 | 0.0080 |
| −0.12 | 0.0211 | 0.0172 | 0.0057 |
| −0.10 | 0.0145 | 0.0119 | 0.0039 |
| −0.08 | 0.0091 | 0.0076 | 0.0024 |
| −0.06 | 0.0050 | 0.0042 | 0.0013 |
| −0.04 | 0.0022 | 0.0019 | 0.0005 |
| −0.02 | 0.0005 | 0.0005 | 0.0001 |
| 0.00 | 0.0000 | 0.0000 | 0.0000 |
| 0.02 | 0.0005 | 0.0005 | 0.0001 |
| 0.04 | 0.0022 | 0.0019 | 0.0005 |
| 0.06 | 0.0050 | 0.0042 | 0.0013 |
| 0.08 | 0.0091 | 0.0076 | 0.0024 |
| 0.10 | 0.0145 | 0.0119 | 0.0039 |
| 0.12 | 0.0211 | 0.0172 | 0.0057 |
| 0.14 | 0.0291 | 0.0234 | 0.0080 |
| 0.16 | 0.0383 | 0.0305 | 0.0106 |
| 0.18 | 0.0488 | 0.0385 | 0.0135 |
| 0.20 | 0.0603 | 0.0474 | 0.0168 |
| 0.22 | 0.0727 | 0.0572 | 0.0201 |
| 0.24 | 0.0857 | 0.0678 | 0.0235 |

Its rises and masses are found in the same way. A rise that is smaller than the fit's miss gives only a rough mass.

| Along | Rise (meV) | Mass (mₑ) |
| --- | --- | --- |
| (−0.52, 0.85, −0.09) | 2.20 | 2.8 |
| (0.84, 0.53, 0.10) | 1.90 | 3.2 |
| (−0.13, 0.03, 0.99) | 0.50 | 12 |

### Effective masses

The mass that counts for conduction averages over every valley and band that the carriers occupy. With one time τ between collisions, σ = ne²τ/m, so the calculated σ/τ and n give the tensor 1/m without any knowledge of τ.

For holes at 300 K, BoltzTraP2 returned these densities and conductivities, with σ/τ in 10¹⁶ S/(m s):

| Fermi level into the band (eV) | Holes per cm³ | xx | xy | xz | yy | yz | zz |
| --- | --- | --- | --- | --- | --- | --- | --- |
| −0.310 | 1.09×10¹⁶ | 0.0006 | −0.0001 | 0.0000 | 0.0008 | −0.0007 | 0.0016 |
| −0.290 | 2.37×10¹⁶ | 0.0013 | −0.0002 | 0.0000 | 0.0018 | −0.0014 | 0.0034 |
| −0.270 | 5.14×10¹⁶ | 0.0029 | −0.0004 | 0.0000 | 0.0039 | −0.0031 | 0.0074 |
| −0.250 | 1.11×10¹⁷ | 0.0062 | −0.0008 | −0.0001 | 0.0085 | −0.0067 | 0.0161 |
| −0.230 | 2.42×10¹⁷ | 0.0134 | −0.0017 | −0.0001 | 0.0183 | −0.0145 | 0.0349 |
| −0.210 | 5.24×10¹⁷ | 0.0291 | −0.0037 | −0.0003 | 0.0398 | −0.0314 | 0.0757 |
| −0.190 | 1.13×10¹⁸ | 0.0631 | −0.0080 | −0.0006 | 0.0862 | −0.0681 | 0.1641 |
| −0.170 | 2.46×10¹⁸ | 0.1368 | −0.0172 | −0.0014 | 0.1867 | −0.1476 | 0.3554 |
| −0.150 | 5.33×10¹⁸ | 0.2962 | −0.0373 | −0.0030 | 0.4041 | −0.3195 | 0.7695 |
| −0.130 | 1.15×10¹⁹ | 0.6405 | −0.0806 | −0.0069 | 0.8735 | −0.6905 | 1.6635 |
| −0.110 | 2.49×10¹⁹ | 1.3809 | −0.1734 | −0.0168 | 1.8818 | −1.4867 | 3.5848 |
| −0.090 | 5.36×10¹⁹ | 2.9592 | −0.3699 | −0.0442 | 4.0255 | −3.1767 | 7.6736 |

Between those rows, the 1.0×10¹⁷ holes per cm³ of a net doping of 10¹⁷ have this σ/τ, in the same unit:

```
    0.005566    -0.000702    -0.000054
   -0.000702     0.007596    -0.006007
   -0.000054    -0.006007     0.014463
```

Dividing by ne²/mₑ = 0.2818, also in that unit, gives 1/m in 1/mₑ:

```
    0.01975    -0.00249    -0.00019
   -0.00249     0.02696    -0.02132
   -0.00019    -0.02132     0.05132
```

Its principal masses are 16 along (0.02, −0.50, 0.86), over 30 along (0.94, −0.29, −0.20) and over 30 along (0.35, 0.81, 0.46). The conductivity mass of grains side by side is their harmonic mean, 30.6 mₑ, which says only that the band is flat and its carriers are localised. The Fermi level lies 0.253 eV from the edge, inside the gap, where one parabolic band of free electrons would hold 1.42×10¹⁵ per cm³. The density-of-states mass is therefore (1.00×10¹⁷/1.42×10¹⁵)^(2/3) = 17.0 mₑ.

With four different tenths of the k-points left out of the fit, though never the two at the edges, the conductivity mass is 30.63, 30.75, 30.86 and 30.83. Its largest change, 0.25 mₑ, is taken as the error from the sampling.

For electrons at 300 K, BoltzTraP2 returned these densities and conductivities, with σ/τ in 10¹⁶ S/(m s):

| Fermi level into the band (eV) | Electrons per cm³ | xx | xy | xz | yy | yz | zz |
| --- | --- | --- | --- | --- | --- | --- | --- |
| −0.260 | 1.07×10¹⁶ | 0.0080 | −0.0005 | 0.0008 | 0.0087 | −0.0003 | 0.0019 |
| −0.240 | 2.32×10¹⁶ | 0.0174 | −0.0011 | 0.0018 | 0.0188 | −0.0006 | 0.0042 |
| −0.220 | 5.02×10¹⁶ | 0.0378 | −0.0024 | 0.0039 | 0.0407 | −0.0013 | 0.0091 |
| −0.200 | 1.09×10¹⁷ | 0.0819 | −0.0051 | 0.0086 | 0.0883 | −0.0028 | 0.0197 |
| −0.180 | 2.36×10¹⁷ | 0.1774 | −0.0110 | 0.0185 | 0.1914 | −0.0060 | 0.0426 |
| −0.160 | 5.11×10¹⁷ | 0.3844 | −0.0239 | 0.0401 | 0.4146 | −0.0131 | 0.0923 |
| −0.140 | 1.11×10¹⁸ | 0.8324 | −0.0518 | 0.0869 | 0.8979 | −0.0283 | 0.1998 |
| −0.120 | 2.40×10¹⁸ | 1.8009 | −0.1121 | 0.1877 | 1.9423 | −0.0611 | 0.4319 |
| −0.100 | 5.18×10¹⁸ | 3.8872 | −0.2419 | 0.4039 | 4.1916 | −0.1315 | 0.9307 |
| −0.080 | 1.11×10¹⁹ | 8.3503 | −0.5189 | 0.8622 | 9.0002 | −0.2805 | 1.9926 |
| −0.060 | 2.38×10¹⁹ | 17.7590 | −1.1008 | 1.8093 | 19.1231 | −0.5880 | 4.2077 |
| −0.040 | 4.98×10¹⁹ | 37.0204 | −2.2822 | 3.6690 | 39.7857 | −1.1901 | 8.6454 |

Between those rows, the 1.0×10¹⁷ electrons per cm³ of a net doping of 10¹⁷ have this σ/τ, in the same unit:

```
    0.075174    -0.004682     0.007853
   -0.004682     0.081091    -0.002558
    0.007853    -0.002558     0.018051
```

Dividing by ne²/mₑ = 0.2818, also in that unit, gives 1/m in 1/mₑ:

```
    0.26677    -0.01662     0.02787
   -0.01662     0.28777    -0.00908
    0.02787    -0.00908     0.06406
```

Its principal masses are 3.3 along (−0.52, 0.85, −0.09), 3.9 along (0.84, 0.53, 0.10) and 17 along (−0.13, 0.03, 0.99). The conductivity mass of grains side by side is their harmonic mean, 4.85 mₑ. The Fermi level lies 0.202 eV from the edge, inside the gap, where one parabolic band of free electrons would hold 1.01×10¹⁶ per cm³. The density-of-states mass is therefore (1.00×10¹⁷/1.01×10¹⁶)^(2/3) = 4.62 mₑ.

With four different tenths of the k-points left out of the fit, though never the two at the edges, the conductivity mass is 4.844, 4.860, 4.864 and 4.848. Its largest change, 0.015 mₑ, is taken as the error from the sampling. BoltzTraP2's four fits and sums, for both carriers, took 17 s on 4 CPUs (AMD EPYC).

Hotter carriers reach further from the edge, where a band is no longer a parabola and other valleys begin:

| Carriers | T (K) | Lightest | Middle | Heaviest | Conductivity mass | Density-of-states mass |
| --- | --- | --- | --- | --- | --- | --- |
| holes | 300 | 15.7 | over 30 | over 30 | over 30 | 17.0 |
| holes | 600 | over 30 | over 30 | over 30 | over 30 | 13.9 |
| holes | 900 | over 30 | over 30 | over 30 | over 30 | 12.1 |
| electrons | 300 | 3.34 | 3.85 | 16.6 | 4.85 | 4.62 |
| electrons | 600 | 5.48 | 6.10 | 28.4 | 7.86 | 5.09 |
| electrons | 900 | 8.44 | 9.68 | over 30 | 12.2 | 5.34 |

### The undoped crystal

A band holds carriers as N = 2(m kT/2πħ²)^(3/2) levels at its edge would, with m the density-of-states mass above. Heat then excites nᵢ = √(N_c N_v) exp(−E_g/2kT) of each kind. The gap is 2.494 + 2.212 = 4.706 eV, with the correction from the dielectric-dependent hybrid of r²SCAN, and is kept at its value for atoms at rest. Hybrids differ in how much exact exchange they mix in, and so in the gap. In the calculation of this polymorph's optics, HSE06 widens it by 3.630 − 2.504 = 1.126 eV. That would multiply nᵢ at 300 K by exp((2.212 − 1.126) eV/2kT), which is about 1.3×10⁹, and shows how uncertain nᵢ is.

| T (K) | N_c (per cm³) | N_v (per cm³) | E_g/2kT | nᵢ (per cm³) | Fermi level above the valence top (eV) |
| --- | --- | --- | --- | --- | --- |
| 300 | 2.49×10²⁰ | 1.77×10²¹ | 91.01 | 1.98×10⁻¹⁹ | 2.378 |
| 600 | 8.14×10²⁰ | 3.69×10²¹ | 45.51 | 29.9 | 2.392 |
| 900 | 1.61×10²¹ | 5.46×10²¹ | 30.34 | 1.98×10⁸ | 2.400 |

### Limits

A mass's error bar is its largest change when a tenth of the k-points is left out of the fit. That covers the sampling alone, and not the functional or the model. No Boltzmann mobility is given for holes. The holes' conductivity mass is over 3 electron masses, so they would go only about an atomic spacing between collisions, and band transport doesn't describe them. No Boltzmann mobility is given for electrons. The electrons' conductivity mass is over 3 electron masses, so they would go only about an atomic spacing between collisions, and band transport doesn't describe them. Whether the crystal can be doped is a question for its defects.

## Thermoelectric transport in La2Cr5O18 (S4)

The bands are VASP's, in r²SCAN, with a Hubbard U where the polymorph has one.

The values are those of state S4, which stands for the polymorph. The bands, and any rates of scattering, are those of the calculation of the carriers.

### From the bands alone

The Seebeck coefficient S is the mean entropy that a carrier takes with it, over its charge. It depends on how the time between collisions changes with energy, and not on its size, so with few carriers, all of one kind, the bands nearly settle it. Rigid bands are filled to each doping. Two simple models show how much it hangs on the scattering: one time for all carriers, and a rate in proportion to the density of states, as sound waves give. σ/τ is the conductivity for each second of that one time. A mean S is tr(σS)/tr σ, in which each direction counts by its conductivity, so off-diagonal terms can put it outside the three entries shown. The second model's rate can turn the sign of S, which is that model's doing and no prediction. Where heat excites about as many carriers as the doping gives, electrons and holes cancel in S, which then hangs on the gap and on the ratio of their times.

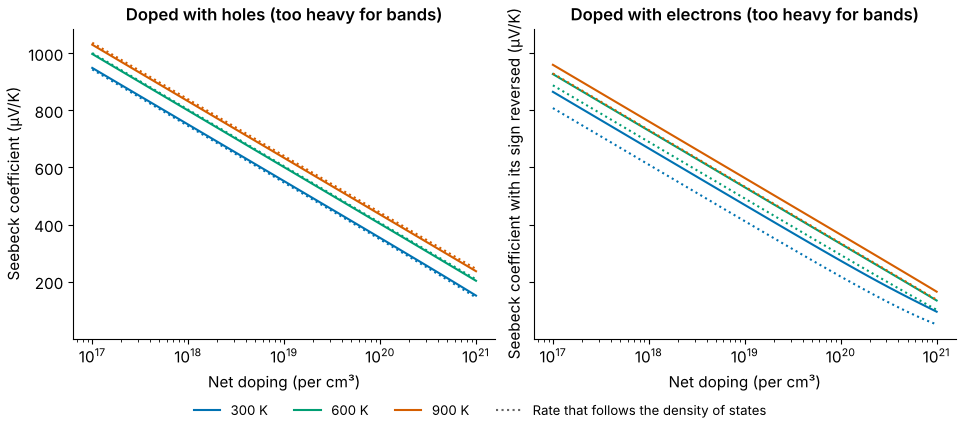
The Seebeck coefficient of La2Cr5O18 (S4) from its bands alone, for grains side by side. Solid lines give every carrier the same time between collisions, and dotted ones a rate of scattering in proportion to the density of states. Where the carriers are too heavy for bands, the values are only formal.

With holes, which are too heavy for band transport, so that these are formal values, BoltzTraP2's sums give the following, with S in μV/K:

| T (K) | Net doping per cm³ | Fermi level into the band (eV) | S xx | S yy | S zz | Mean S | Mean S in the second model | σ/τ (S/(m s)) |
| --- | --- | --- | --- | --- | --- | --- | --- | --- |
| 300 | 10¹⁷ | −0.253 | +963 | +951 | +956 | +949 | +944 | 9.21×10¹³ |
| 300 | 3×10¹⁷ | −0.224 | +868 | +856 | +861 | +854 | +849 | 2.76×10¹⁴ |
| 300 | 10¹⁸ | −0.193 | +764 | +753 | +758 | +751 | +745 | 9.21×10¹⁴ |
| 300 | 3×10¹⁸ | −0.165 | +670 | +658 | +663 | +656 | +651 | 2.76×10¹⁵ |
| 300 | 10¹⁹ | −0.134 | +566 | +554 | +559 | +552 | +547 | 9.19×10¹⁵ |
| 300 | 3×10¹⁹ | −0.105 | +471 | +459 | +464 | +457 | +452 | 2.75×10¹⁶ |
| 300 | 10²⁰ | −0.074 | +367 | +355 | +360 | +353 | +348 | 9.05×10¹⁶ |
| 300 | 3×10²⁰ | −0.044 | +272 | +260 | +264 | +258 | +252 | 2.62×10¹⁷ |
| 300 | 10²¹ | −0.008 | +166 | +154 | +156 | +151 | +144 | 7.67×10¹⁷ |
| 600 | 10¹⁷ | −0.544 | +1010 | +1004 | +994 | +998 | +1001 | 4.83×10¹³ |
| 600 | 3×10¹⁷ | −0.487 | +915 | +910 | +899 | +903 | +907 | 1.45×10¹⁴ |
| 600 | 10¹⁸ | −0.425 | +811 | +806 | +796 | +800 | +803 | 4.83×10¹⁴ |
| 600 | 3×10¹⁸ | −0.368 | +717 | +711 | +701 | +705 | +708 | 1.45×10¹⁵ |
| 600 | 10¹⁹ | −0.306 | +613 | +607 | +597 | +601 | +604 | 4.83×10¹⁵ |
| 600 | 3×10¹⁹ | −0.249 | +518 | +513 | +503 | +506 | +510 | 1.45×10¹⁶ |
| 600 | 10²⁰ | −0.186 | +414 | +409 | +399 | +403 | +406 | 4.78×10¹⁶ |
| 600 | 3×10²⁰ | −0.128 | +319 | +314 | +303 | +308 | +311 | 1.40×10¹⁷ |
| 600 | 10²¹ | −0.061 | +214 | +210 | +197 | +203 | +208 | 4.30×10¹⁷ |
| 900 | 10¹⁷ | −0.846 | +1041 | +1042 | +1018 | +1030 | +1037 | 3.34×10¹³ |
| 900 | 3×10¹⁷ | −0.761 | +947 | +947 | +924 | +936 | +943 | 1.00×10¹⁴ |
| 900 | 10¹⁸ | −0.667 | +843 | +843 | +820 | +832 | +839 | 3.34×10¹⁴ |
| 900 | 3×10¹⁸ | −0.582 | +748 | +749 | +725 | +737 | +744 | 1.00×10¹⁵ |
| 900 | 10¹⁹ | −0.489 | +645 | +645 | +621 | +634 | +640 | 3.33×10¹⁵ |
| 900 | 3×10¹⁹ | −0.403 | +550 | +550 | +527 | +539 | +546 | 9.98×10¹⁵ |
| 900 | 10²⁰ | −0.310 | +446 | +447 | +423 | +435 | +442 | 3.31×10¹⁶ |
| 900 | 3×10²⁰ | −0.223 | +351 | +352 | +328 | +340 | +348 | 9.76×10¹⁶ |
| 900 | 10²¹ | −0.124 | +247 | +249 | +222 | +236 | +244 | 3.07×10¹⁷ |

With four different tenths of the k-points left out of the fit, the mean S at 300 K and 10¹⁹ holes per cm³ is +550.5, +551.8, +551.9 and +551.5.

With electrons, which are too heavy for band transport, so that these are formal values, BoltzTraP2's sums give the following, with S in μV/K:

| T (K) | Net doping per cm³ | Fermi level into the band (eV) | S xx | S yy | S zz | Mean S | Mean S in the second model | σ/τ (S/(m s)) |
| --- | --- | --- | --- | --- | --- | --- | --- | --- |
| 300 | 10¹⁷ | −0.202 | −878 | −863 | −840 | −865 | −808 | 5.81×10¹⁴ |
| 300 | 3×10¹⁷ | −0.174 | −784 | −769 | −745 | −771 | −714 | 1.74×10¹⁵ |
| 300 | 10¹⁸ | −0.143 | −680 | −665 | −641 | −667 | −610 | 5.81×10¹⁵ |
| 300 | 3×10¹⁸ | −0.114 | −585 | −570 | −547 | −572 | −515 | 1.74×10¹⁶ |
| 300 | 10¹⁹ | −0.083 | −482 | −467 | −443 | −469 | −412 | 5.79×10¹⁶ |
| 300 | 3×10¹⁹ | −0.054 | −388 | −372 | −350 | −375 | −318 | 1.73×10¹⁷ |
| 300 | 10²⁰ | −0.020 | −286 | −270 | −249 | −273 | −218 | 5.63×10¹⁷ |
| 300 | 3×10²⁰ | +0.014 | −196 | −179 | −166 | −184 | −131 | 1.58×10¹⁸ |
| 300 | 10²¹ | +0.064 | −106 | −84 | −94 | −94 | −50 | 4.32×10¹⁸ |
| 600 | 10¹⁷ | −0.466 | −936 | −919 | −935 | −927 | −888 | 3.58×10¹⁴ |
| 600 | 3×10¹⁷ | −0.409 | −841 | −824 | −841 | −833 | −793 | 1.08×10¹⁵ |
| 600 | 10¹⁸ | −0.346 | −737 | −721 | −737 | −729 | −690 | 3.58×10¹⁵ |
| 600 | 3×10¹⁸ | −0.290 | −643 | −626 | −642 | −634 | −595 | 1.07×10¹⁶ |
| 600 | 10¹⁹ | −0.227 | −539 | −522 | −539 | −531 | −491 | 3.58×10¹⁶ |
| 600 | 3×10¹⁹ | −0.170 | −444 | −427 | −444 | −436 | −397 | 1.07×10¹⁷ |
| 600 | 10²⁰ | −0.106 | −340 | −324 | −342 | −332 | −294 | 3.50×10¹⁷ |
| 600 | 3×10²⁰ | −0.046 | −245 | −229 | −251 | −238 | −200 | 1.00×10¹⁸ |
| 600 | 10²¹ | +0.029 | −140 | −123 | −157 | −134 | −101 | 2.85×10¹⁸ |
| 900 | 10¹⁷ | −0.751 | −963 | −951 | −985 | −960 | −930 | 2.32×10¹⁴ |
| 900 | 3×10¹⁷ | −0.666 | −868 | −857 | −890 | −865 | −835 | 6.95×10¹⁴ |
| 900 | 10¹⁸ | −0.573 | −765 | −753 | −786 | −762 | −731 | 2.32×10¹⁵ |
| 900 | 3×10¹⁸ | −0.487 | −670 | −658 | −692 | −667 | −637 | 6.95×10¹⁵ |
| 900 | 10¹⁹ | −0.394 | −566 | −554 | −588 | −563 | −533 | 2.31×10¹⁶ |
| 900 | 3×10¹⁹ | −0.308 | −471 | −460 | −493 | −468 | −438 | 6.91×10¹⁶ |
| 900 | 10²⁰ | −0.214 | −368 | −356 | −390 | −365 | −335 | 2.27×10¹⁷ |
| 900 | 3×10²⁰ | −0.126 | −272 | −261 | −297 | −270 | −240 | 6.57×10¹⁷ |
| 900 | 10²¹ | −0.022 | −166 | −155 | −197 | −165 | −136 | 1.92×10¹⁸ |

With four different tenths of the k-points left out of the fit, the mean S at 300 K and 10¹⁹ electrons per cm³ is −468.3, −468.2, −468.6 and −468.6.

### Limits

The error bar on a Seebeck coefficient from the bands alone is its largest change when a tenth of the k-points is left out of the fit. That covers the sampling alone, and not the functional or the model. No power factor is given for holes. The holes' conductivity mass is over 3 electron masses, so they would go only about an atomic spacing between collisions, and band transport doesn't describe them. No power factor is given for electrons. The electrons' conductivity mass is over 3 electron masses, so they would go only about an atomic spacing between collisions, and band transport doesn't describe them. The holes are so heavy that they may hop, and the Seebeck coefficient of a band then doesn't apply. The electrons are so heavy that they may hop, and the Seebeck coefficient of a band then doesn't apply. The bands are taken as rigid, and as they are at 0 K. Whether the crystal can be doped so far, or survives these temperatures, isn't decided here.
